# Simulated properties of TiMn2Se4O2, polymorph S10

The nominal charges in TiMn2Se4O2 are Ti +4, Mn +4, Se -2 and O -2. A structure search gave the polymorphs and their orderings their names. “The learned potential” is the interatomic potential of that search. Our DFT code, like VASP, is a plane-wave DFT code. These logs supplement a report on the compound, whose other calculations supply the inputs that aren't derived here.

S10, an ordered state, as relaxed in r²SCAN+rVV10 with no U, in fractional coordinates:
P1; a 6.898, b 9.690, c 10.679, α 80.4, β 88.2, γ 76.0
Ti 0.498 0.541 0.135
Ti 0.627 0.588 0.373
Ti 0.501 0.552 0.636
Ti 0.632 0.592 0.877
Mn 0.689 0.863 0.030
Mn 0.116 0.702 0.347
Mn 0.013 0.377 0.226
Mn 0.428 0.276 0.480
Mn 0.691 0.866 0.529
Mn 0.123 0.762 0.803
Mn 0.028 0.436 0.693
Mn 0.434 0.272 0.980
Se 0.103 0.659 0.044
Se 0.806 0.106 0.003
Se 0.756 0.823 0.279
Se 0.391 0.297 0.228
Se 0.905 0.130 0.293
Se 0.315 0.024 0.031
Se 0.237 0.970 0.330
Se 0.030 0.452 0.441
Se 0.098 0.687 0.591
Se 0.802 0.110 0.505
Se 0.747 0.838 0.786
Se 0.394 0.309 0.730
Se 0.918 0.160 0.795
Se 0.315 0.024 0.526
Se 0.247 0.998 0.821
Se 0.028 0.455 0.974
O 0.581 0.687 0.025
O 0.537 0.454 0.489
O 0.726 0.483 0.234
O 0.393 0.644 0.274
O 0.586 0.689 0.519
O 0.549 0.447 0.986
O 0.735 0.497 0.734
O 0.405 0.656 0.781
Ti has 5 or 6 Se/O at 1.83–2.79 Å (uncounted ones from 2.82); Mn has 5 or 6 Se/O at 1.99–3.05 Å; Ti–Ti contacts of 2.86–2.91 Å; Se–Se contacts of 2.35–2.44 Å.
By those neighbours, the Ti polyhedra share edges with one another and form chains; the Mn polyhedra share corners and edges with one another and form sheets. All the bonds between cations and anions together form a three-dimensional network.

A calculation below may use another cell or other axes, or relax the structure again.

## Magnetism of TiMn2Se4O2, polymorph S10

These runs look for the magnetic ground state. They fix a Hubbard U, try several fillings of the open shells, and go on to compare spin orders where there are any to compare.

Starting structure, polymorph S10, as r²SCAN+rVV10 relaxed it
atoms  volume (Å³ an atom)
36     18.968

Our DFT code, linear response in r²SCAN+U, polymorph S10, in a first state, with U in = Mn 4.0 eV, cell repeated 1×1×1
Crystal: 36 atoms, lattice volume = 682.832 Å³
Mn (atom 12 and its equivalents): n₀ = 5.2001, χ₀ = -0.0829 eV⁻¹, χ = -0.0601 eV⁻¹, U = 4.583 eV
Mn (atom 13 and its equivalents): n₀ = 5.2088, χ₀ = -0.0775 eV⁻¹, χ = -0.0593 eV⁻¹, U = 3.961 eV
Mn (atom 14 and its equivalents): n₀ = 5.2189, χ₀ = -0.0947 eV⁻¹, χ = -0.0654 eV⁻¹, U = 4.706 eV
Mn (atom 15 and its equivalents): n₀ = 5.1963, χ₀ = -0.0739 eV⁻¹, χ = -0.0565 eV⁻¹, U = 4.162 eV
Mn (atom 16 and its equivalents): n₀ = 5.1948, χ₀ = -0.0735 eV⁻¹, χ = -0.0562 eV⁻¹, U = 4.194 eV
Mn (atom 17 and its equivalents): n₀ = 5.2201, χ₀ = -0.1033 eV⁻¹, χ = -0.0691 eV⁻¹, U = 4.787 eV
Mn (atom 18 and its equivalents): n₀ = 5.2050, χ₀ = -0.0751 eV⁻¹, χ = -0.0577 eV⁻¹, U = 4.000 eV
Mn (atom 19 and its equivalents): n₀ = 5.2008, χ₀ = -0.0756 eV⁻¹, χ = -0.0572 eV⁻¹, U = 4.245 eV

Our DFT code, linear response in r²SCAN+U, polymorph S10, in the lowest state of the search below, with U in = Mn 4.33 eV, cell repeated 1×1×1
Crystal: 36 atoms, lattice volume = 682.832 Å³
Mn (atom 12 and its equivalents): n₀ = 5.1943, χ₀ = -0.0778 eV⁻¹, χ = -0.0576 eV⁻¹, U = 4.517 eV
Mn (atom 13 and its equivalents): n₀ = 5.2022, χ₀ = -0.0732 eV⁻¹, χ = -0.0569 eV⁻¹, U = 3.912 eV
Mn (atom 14 and its equivalents): n₀ = 5.2126, χ₀ = -0.0889 eV⁻¹, χ = -0.0629 eV⁻¹, U = 4.644 eV
Mn (atom 15 and its equivalents): n₀ = 5.1904, χ₀ = -0.0697 eV⁻¹, χ = -0.0542 eV⁻¹, U = 4.096 eV
Mn (atom 16 and its equivalents): n₀ = 5.1890, χ₀ = -0.0693 eV⁻¹, χ = -0.0538 eV⁻¹, U = 4.133 eV
Mn (atom 17 and its equivalents): n₀ = 5.2140, χ₀ = -0.0969 eV⁻¹, χ = -0.0664 eV⁻¹, U = 4.737 eV
Mn (atom 18 and its equivalents): n₀ = 5.1987, χ₀ = -0.0710 eV⁻¹, χ = -0.0554 eV⁻¹, U = 3.947 eV
Mn (atom 19 and its equivalents): n₀ = 5.1949, χ₀ = -0.0712 eV⁻¹, χ = -0.0549 eV⁻¹, U = 4.177 eV



Occupation-matrix control in r²SCAN+U, polymorph S10, Mn with 3 electrons: 12 of 12 starts converged, and the lowest 10 end within 1 meV an ion of each other
above lowest (eV an ion)  gap (eV)  moments (μB)
0.0000                    0.00      Mn |m| 3.95 to 4.10 Se |m| 0.00 to 0.15

Our DFT code, U-ramping in r²SCAN+U, polymorph S10 (some columns)
ramp step   1: up U = 0.0000 eV  F+E_penalty+E_count = -133477.26737985 eV  (n_scf = 25, accepted)
ramp step   2: up U = 0.2500 eV  F+E_penalty+E_count = -133476.80294597 eV  (n_scf = 12, accepted)
ramp step   3: up U = 0.5000 eV  F+E_penalty+E_count = -133476.35266152 eV  (n_scf = 12, accepted)
ramp step   4: up U = 1.0000 eV  F+E_penalty+E_count = -133475.49249079 eV  (n_scf = 13, accepted)
ramp step   5: up U = 1.5000 eV  F+E_penalty+E_count = -133474.68289147 eV  (n_scf = 13, accepted)
ramp step   6: up U = 2.2500 eV  F+E_penalty+E_count = -133473.55515009 eV  (n_scf = 13, accepted)
ramp step   7: up U = 3.0000 eV  F+E_penalty+E_count = -133472.52111259 eV  (n_scf = 13, accepted)
ramp step   8: up U = 3.7500 eV  F+E_penalty+E_count = -133471.57040279 eV  (n_scf = 13, accepted)
ramp step   9: up U = 4.3300 eV  F+E_penalty+E_count = -133470.88651758 eV  (n_scf = 12, accepted)

The routes to the ground state at that U, polymorph S10. Each is named for its start, which the run is free to leave. The fillings tried have the nominal charge's count of electrons, or one within an electron of it. Where none of them beat the state that the search began with, an element's lowest filling is that state's
route                          E (eV)         gap (eV)  moments (μB)
lowest of all                  -133470.88357  0.0       Mn +4.05,+4.05,+3.99,+4.10,+4.07,+3.95,+4.05,+4.09 Se |m| 0.00 to 0.15
each element's lowest filling  -133470.88357  0.0       Mn +4.05,+4.05,+3.99,+4.10,+4.07,+3.95,+4.05,+4.09 Se |m| 0.00 to 0.15
Our code's search              -133470.88357  0.0       Mn +4.05,+4.05,+3.99,+4.10,+4.07,+3.95,+4.05,+4.09 Se |m| 0.00 to 0.15
U-ramping                      -133470.88357  0.0       Mn +4.05,+4.05,+3.99,+4.10,+4.07,+3.95,+4.05,+4.09 Se |m| 0.00 to 0.15

Unlike fillings after relaxation of the cell and atoms in r²SCAN+U+D4, polymorph S10. The spin orders are calculated on filling 1
state      atoms  volume (Å³ an atom)  space group  E (eV)         gap (eV)  moments (μB)
filling 1  36     19.806               P1           -133475.58504  0.0       Mn +4.16,+4.13,+4.11,+4.19,+4.17,+4.10,+4.12,+4.18 Se |m| 0.00 to 0.21
filling 2  36     19.283               P1           -133465.94174  0.0       Mn +4.17,+4.12,+2.50,+2.53,+2.55,+4.08,+2.55,+2.48 Se |m| 0.01 to 0.26

The same in HSE06+D4, polymorph S10
state      E (eV)         gap (eV)  moments (μB)
filling 1  -133285.14002  0.147     Mn +4.07,+4.06,+4.03,+4.15,+4.10,+4.03,+4.06,+4.14 Se |m| 0.00 to 0.16
filling 2  -133277.5702   0.606     Mn +4.11,+4.05,+2.56,+2.47,+2.59,+4.01,+2.56,+2.39 Se |m| 0.00 to 0.26

The primitive cell to which the supercells and wavevectors below refer, and its spins, polymorph S10
a =   7.0059   0.0046  -0.0032  (Å; length 7.006)
b =   2.3759   9.6067  -0.0523  (Å; length 9.896)
c =   0.2795   1.7105  10.5863  (Å; length 10.727)
element  fractional position   moment (μB)
Mn       0.6875 0.8631 0.0323  +4.16
Mn       0.1113 0.7022 0.3377  +4.12
Mn       0.0127 0.3716 0.2248  +4.11
Mn       0.4293 0.2768 0.4774  +4.19
Mn       0.6935 0.8639 0.5309  +4.17
Mn       0.1235 0.7666 0.8055  +4.10
Mn       0.0284 0.4360 0.6977  +4.12
Mn       0.4372 0.2738 0.9769  +4.18

Collinear spin orders in r²SCAN+U, polymorph S10: the lowest 14 of 33, each against parallel spins in its own supercell (rows of the matrix on the primitive cell)
supercell    spins             above parallel (meV a primitive cell)  gap (eV)
100/020/001  dddddddduuuuuuuu  80.550                                 0.00
100/020/001  dddddddddudddudd  100.684                                0.00
100/011/002  duudduudddduuddu  113.844                                0.00
100/010/001  uuudduuu          122.300                                0.00
100/010/001  udduuddd          123.231                                0.00
100/010/002  uuuduuuddddudddu  123.449                                0.07
100/010/001  uddddddu          136.599                                0.00
101/010/002  duuuduuuuddduddu  143.696                                0.00
100/010/001  uddudddd          172.210                                0.00
100/010/001  uuuuuduu          178.921                                0.00
100/010/001  uuduuduu          188.553                                0.00
100/010/001  uduuuudu          197.177                                0.00
100/010/001  udududud          197.637                                0.00
100/010/001  uduuduud          205.957                                0.00

The order that is called the lowest from here on, polymorph S10
uuuuuuuu in 100/010/001

Our DFT code, HSE06, polymorph S10, the lowest order, run in supercell 100/020/001
Crystal: 72 atoms, lattice volume = 1426.006 Å³
Magnetization: 76.0000 μB (510.0000 up, 434.0000 down)
Absolute magnetization: 80.5832 μB (∫|ρ↑−ρ↓|, with the PAW one-centre terms)
E sigma→0 (E₀):  -266549.829823 eV

Our DFT code, HSE06, polymorph S10, a rival (dddddddduuuuuuuu in 100/020/001), run in supercell 100/020/001
Crystal: 72 atoms, lattice volume = 1426.006 Å³
Magnetization: 0.0000 μB (472.0000 up, 472.0000 down)
Absolute magnetization: 80.5247 μB (∫|ρ↑−ρ↓|, with the PAW one-centre terms)
E sigma→0 (E₀):  -266549.654883 eV

The lowest order after its own relaxation in r²SCAN+U+D4, polymorph S10
state         atoms  volume (Å³ an atom)  space group  E (eV)         gap (eV)  moments (μB)
lowest order  36     19.806               P1           -133475.58504  0.0       Mn +4.16,+4.13,+4.11,+4.19,+4.17,+4.10,+4.12,+4.18 Se |m| 0.00 to 0.21



Our DFT code, the lowest of the runs with spin–orbit coupling, polymorph S10. Fully relativistic potentials give this energy a zero of its own
Magnetization: |M| = 37.9995 μB,  M = (+35.3865, +3.4740, -13.4047) μB
E sigma→0 (E₀):  -133406.632008 eV
--- Hubbard shell moments (per corrected site; Tr N in electrons; μ in μ_B) ---
  shell 0 (Mn): Tr N=5.1770  μ_S=(+4.4149, +0.4348, -1.6733)  μ_L=(+0.0049, +0.0002, -0.0011)  μ=(+4.4197, +0.4350, -1.6744)
  shell 1 (Mn): Tr N=5.1852  μ_S=(+4.4118, +0.4345, -1.6719)  μ_L=(+0.0029, +0.0010, -0.0019)  μ=(+4.4147, +0.4355, -1.6738)
  shell 2 (Mn): Tr N=5.1929  μ_S=(+4.3851, +0.4315, -1.6622)  μ_L=(+0.0040, +0.0006, -0.0011)  μ=(+4.3890, +0.4321, -1.6633)
  shell 3 (Mn): Tr N=5.1749  μ_S=(+4.4251, +0.4359, -1.6768)  μ_L=(+0.0044, +0.0012, -0.0015)  μ=(+4.4294, +0.4371, -1.6783)
  shell 4 (Mn): Tr N=5.1740  μ_S=(+4.4283, +0.4361, -1.6782)  μ_L=(+0.0041, +0.0003, -0.0014)  μ=(+4.4323, +0.4365, -1.6796)
  (the other shells' lines are left out)

### Limits

An order is the lowest only among the collinear ones that were tried, and on the one state of the open shells that they started from. Any temperature is for classical spins with fitted couplings. For an open f shell that isn't half filled, those leave out the shell's large anisotropy, and the temperature is no prediction.

## Thermal expansion and heat capacity of polymorph S10

The phonons here are calculated in the learned interatomic potential that was used for the structure search.

A harmonic crystal doesn't expand. A real one does because its frequencies change with strain, so that straining it can lower the phonons' free energy at the cost of some elastic energy. Two routes are taken. The first expands to first order about the static structure, which gives every direction. The second finds the least of the free energy over several volumes, which also gives the bulk modulus against temperature, but it keeps the static shape of the cell at each volume. Neither includes the change of frequency that the phonons' own amplitudes bring.

### Polymorph S10

The structure (P1, 36 atoms) was taken from DFT and relaxed again in the learned potential, since phonons need a structure at rest in the forces that are used. Its volume went from 18.968 to 19.020 Å³ per atom, a change of 0.3%, and the furthest that an atom moved within the cell was 0.108 Å. The conventional cell is then a = 6.883, b = 9.731 and c = 10.675 Å, with α = 80.5°, β = 88.5° and γ = 76.2°.

The force constants come from moving each of the 36 atoms of the primitive cell by ±0.02 Å along three axes, in a supercell of 2160 atoms whose shortest repeat is 36.0 Å. On a mesh of 10×8×6 wave vectors, which avoids Γ, the frequencies reach 21.49 THz and average 6.66 THz. The lowest is 0.25 THz, so none is imaginary.

The mesh's modes are spread as follows, per atom of the crystal. Each mode is divided among the elements by their shares of its kinetic energy.

| Frequency (THz) | All | O | Ti | Mn | Se |
| --- | --- | --- | --- | --- | --- |
| 0.00 to 0.72 | 0.0069 | 0.0004 | 0.0006 | 0.0015 | 0.0044 |
| 0.72 to 1.43 | 0.1025 | 0.0031 | 0.0046 | 0.0215 | 0.0733 |
| 1.43 to 2.15 | 0.2634 | 0.0064 | 0.0099 | 0.0650 | 0.1821 |
| 2.15 to 2.87 | 0.3030 | 0.0075 | 0.0113 | 0.0881 | 0.1961 |
| 2.87 to 3.58 | 0.3225 | 0.0103 | 0.0200 | 0.0760 | 0.2161 |
| 3.58 to 4.30 | 0.2184 | 0.0076 | 0.0172 | 0.0587 | 0.1348 |
| 4.30 to 5.01 | 0.2484 | 0.0305 | 0.0272 | 0.0720 | 0.1187 |
| 5.01 to 5.73 | 0.2899 | 0.0283 | 0.0291 | 0.0990 | 0.1336 |
| 5.73 to 6.45 | 0.1769 | 0.0328 | 0.0258 | 0.0680 | 0.0503 |
| 6.45 to 7.16 | 0.1514 | 0.0186 | 0.0101 | 0.0491 | 0.0736 |
| 7.16 to 7.88 | 0.0838 | 0.0186 | 0.0108 | 0.0162 | 0.0382 |
| 7.88 to 8.60 | 0.1662 | 0.0309 | 0.0107 | 0.0188 | 0.1058 |
| 8.60 to 9.31 | 0.0611 | 0.0277 | 0.0188 | 0.0128 | 0.0018 |
| 9.31 to 10.03 | 0.0772 | 0.0412 | 0.0226 | 0.0119 | 0.0015 |
| 10.03 to 10.75 | 0.0284 | 0.0131 | 0.0126 | 0.0023 | 0.0004 |
| 10.75 to 11.46 | 0.0189 | 0.0103 | 0.0072 | 0.0010 | 0.0004 |
| 11.46 to 12.18 | 0.0274 | 0.0144 | 0.0116 | 0.0011 | 0.0004 |
| 12.18 to 12.89 | 0.0278 | 0.0180 | 0.0090 | 0.0005 | 0.0003 |
| 12.89 to 13.61 | 0.0556 | 0.0457 | 0.0089 | 0.0006 | 0.0004 |
| 13.61 to 14.33 | 0.0370 | 0.0265 | 0.0099 | 0.0005 | 0.0001 |
| 14.33 to 15.04 | 0.0336 | 0.0264 | 0.0067 | 0.0004 | 0.0001 |
| 15.04 to 15.76 | 0.0035 | 0.0022 | 0.0012 | 0.0000 | 0.0000 |
| 15.76 to 16.48 | 0.0278 | 0.0213 | 0.0061 | 0.0002 | 0.0002 |
| 16.48 to 17.19 | 0.0340 | 0.0237 | 0.0099 | 0.0003 | 0.0001 |
| 17.19 to 17.91 | 0.0123 | 0.0080 | 0.0041 | 0.0001 | 0.0000 |
| 17.91 to 18.63 | 0.0556 | 0.0441 | 0.0112 | 0.0002 | 0.0001 |
| 18.63 to 19.34 | 0.0278 | 0.0229 | 0.0047 | 0.0001 | 0.0001 |
| 19.34 to 20.06 | 0.0257 | 0.0216 | 0.0039 | 0.0001 | 0.0001 |
| 20.06 to 20.77 | 0.0537 | 0.0481 | 0.0053 | 0.0002 | 0.0001 |
| 20.77 to 21.49 | 0.0595 | 0.0567 | 0.0022 | 0.0006 | 0.0001 |

#### Heat capacity and entropy

With x = hν/kT, a mode adds k·x²eˣ/(eˣ − 1)² to the heat capacity, k[x/(eˣ − 1) − ln(1 − e⁻ˣ)] to the entropy, and hν/2 + kT ln(1 − e⁻ˣ) to the free energy. These are averaged over the mesh, and given per atom. The mean square frequency is 70.57 THz², which corresponds to a Debye temperature of (h/k)·√(5⟨ν²⟩/3) = 520 K.

| T (K) | Free energy (meV) | Energy (meV) | Entropy (k) | Cv (k) | Cv (J/(g K)) |
| --- | --- | --- | --- | --- | --- |
| 0 | 41.30 | 41.30 | 0.0000 | 0.0000 | 0.0000 |
| 30 | 41.19 | 41.62 | 0.1669 | 0.3920 | 0.0580 |
| 40 | 40.98 | 42.06 | 0.3127 | 0.6328 | 0.0937 |
| 50 | 40.64 | 42.71 | 0.4789 | 0.8629 | 0.1277 |
| 75 | 39.13 | 45.11 | 0.9244 | 1.3421 | 0.1986 |
| 100 | 36.67 | 48.39 | 1.3605 | 1.6868 | 0.2496 |
| 125 | 33.29 | 52.31 | 1.7650 | 1.9354 | 0.2864 |
| 150 | 29.09 | 56.68 | 2.1350 | 2.1209 | 0.3139 |
| 200 | 18.45 | 66.42 | 2.7831 | 2.3768 | 0.3518 |
| 250 | 5.25 | 77.04 | 3.3324 | 2.5409 | 0.3760 |
| 300 | −10.16 | 88.24 | 3.8060 | 2.6511 | 0.3923 |
| 350 | −27.47 | 99.83 | 4.2208 | 2.7277 | 0.4037 |
| 400 | −46.46 | 111.71 | 4.5888 | 2.7826 | 0.4118 |
| 450 | −66.96 | 123.79 | 4.9190 | 2.8230 | 0.4178 |
| 500 | −88.81 | 136.02 | 5.2181 | 2.8534 | 0.4223 |
| 600 | −136.09 | 160.81 | 5.7423 | 2.8951 | 0.4285 |
| 700 | −187.55 | 185.88 | 6.1907 | 2.9215 | 0.4324 |
| 800 | −242.62 | 211.13 | 6.5820 | 2.9391 | 0.4350 |
| 900 | −300.87 | 236.52 | 6.9290 | 2.9515 | 0.4368 |
| 1000 | −361.94 | 261.99 | 7.2404 | 2.9604 | 0.4381 |

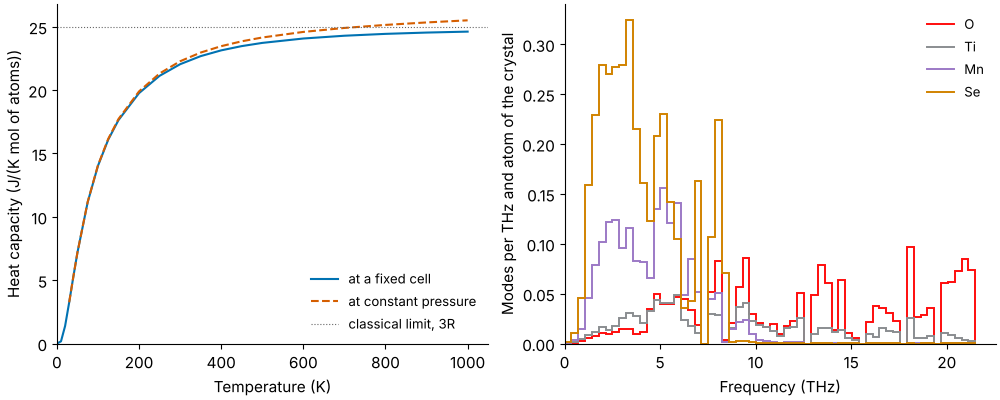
The lattice's heat capacity in S10 (left), and the density of the phonons from which it comes, divided among the elements by their shares of each mode's kinetic energy (right).

#### Stiffness

The cell was strained by ±0.6% in each of the six Voigt directions, with shears as engineering strains, and its atoms were relaxed each time. x, y and z are the Cartesian axes in which the conventional cell's unit vectors are a = (1.000, 0.000, 0.000), b = (0.239, 0.971, 0.000), c = (0.026, 0.163, 0.986). Stresses are in GPa, and positive in tension.

| Strain | xx | yy | zz | yz | xz | xy | Energy (meV/atom) | Largest shift (Å) |
| --- | --- | --- | --- | --- | --- | --- | --- | --- |
| +xx | 0.520 | 0.172 | 0.235 | 0.018 | 0.016 | −0.019 | 0.189 | 0.018 |
| −xx | −0.544 | −0.181 | −0.241 | −0.017 | −0.020 | 0.025 | 0.193 | 0.019 |
| +yy | 0.172 | 0.437 | 0.206 | 0.006 | 0.004 | 0.047 | 0.159 | 0.014 |
| −yy | −0.181 | −0.453 | −0.214 | −0.005 | −0.005 | −0.050 | 0.163 | 0.014 |
| +zz | 0.233 | 0.205 | 0.737 | 0.064 | 0.002 | −0.006 | 0.265 | 0.014 |
| −zz | −0.239 | −0.214 | −0.748 | −0.066 | 0.000 | 0.005 | 0.263 | 0.014 |
| +yz | 0.017 | 0.006 | 0.067 | 0.090 | 0.000 | −0.010 | 0.035 | 0.011 |
| −yz | −0.019 | −0.005 | −0.068 | −0.090 | 0.000 | 0.010 | 0.032 | 0.011 |
| +xz | 0.016 | 0.004 | 0.001 | 0.000 | 0.152 | 0.003 | 0.054 | 0.009 |
| −xz | −0.019 | −0.005 | −0.003 | 0.000 | −0.153 | −0.003 | 0.054 | 0.009 |
| +xy | −0.024 | 0.046 | −0.006 | −0.010 | 0.003 | 0.146 | 0.052 | 0.013 |
| −xy | 0.019 | −0.051 | 0.003 | 0.010 | −0.003 | −0.148 | 0.056 | 0.013 |

Each column of the stiffness is the difference between two such stresses over 0.012. So C₁₁ = (0.520 − (−0.544))/0.012 = 88.6 GPa. Making the matrix symmetric and giving it the relaxed structure's symmetry changes no entry by more than 0.3 GPa.

| C (GPa) | xx | yy | zz | yz | xz | xy |
| --- | --- | --- | --- | --- | --- | --- |
| xx | 88.6 | 29.4 | 39.6 | 2.9 | 3.0 | −3.7 |
| yy | 29.4 | 74.1 | 34.9 | 0.9 | 0.8 | 8.1 |
| zz | 39.6 | 34.9 | 123.7 | 11.1 | 0.2 | −0.8 |
| yz | 2.9 | 0.9 | 11.1 | 15.1 | 0.0 | −1.6 |
| xz | 3.0 | 0.8 | 0.2 | 0.0 | 25.4 | 0.5 |
| xy | −3.7 | 8.1 | −0.8 | −1.6 | 0.5 | 24.6 |

Its least eigenvalue is 13.7 GPa, so it resists every strain. Its inverse is the compliance S, and one over the sum of S's upper left nine entries is the static bulk modulus under even pressure, 50.6 GPa.

#### Grüneisen parameters

The force constants were calculated again in each of the twelve strained cells. A mode with eigenvector e and angular frequency ω then has γᵢ = −⟨e|∂D/∂εᵢ|e⟩/(2ω²) = −∂ln ω/∂εᵢ, where D is the dynamical matrix, and its volume parameter is the mean of γ along x, y and z. The optical modes at Γ are these. Modes within 0.005 THz share their mean. No separate long-range electric term is added to the phonons, so the splitting of longitudinal from transverse optical modes is missing at Γ and rough near it.

| Mode | THz | Mostly | γ xx | γ yy | γ zz | γ volume |
| --- | --- | --- | --- | --- | --- | --- |
| 4 | 1.12 | Se 74% | 3.81 | 3.57 | −1.59 | 1.93 |
| 5 | 1.34 | Se 72% | 0.47 | 0.36 | 1.18 | 0.67 |
| 6 | 1.44 | Se 78% | 0.26 | 1.65 | 1.96 | 1.29 |
| 7 | 1.46 | Se 77% | 0.14 | −0.12 | −0.01 | 0.00 |
| 8 | 1.59 | Se 71% | 6.77 | 4.43 | 0.11 | 3.77 |
| 9 | 1.67 | Se 67% | 0.04 | 2.05 | 0.63 | 0.91 |
| 10 | 1.82 | Se 72% | −0.31 | 1.33 | 0.33 | 0.45 |
| 11 | 1.89 | Se 54% | 0.34 | 0.68 | 0.33 | 0.45 |
| 12 | 2.03 | Se 75% | 1.27 | 1.76 | 1.61 | 1.55 |
| 13 | 2.07 | Se 63% | −0.38 | 0.92 | 2.55 | 1.03 |
| 14 | 2.15 | Se 69% | 0.01 | 1.24 | 1.45 | 0.90 |
| 15 | 2.15 | Se 69% | 1.15 | 0.56 | 1.59 | 1.10 |
| 16 | 2.23 | Se 81% | −0.54 | 0.11 | 3.76 | 1.11 |
| 17 | 2.34 | Se 65% | 0.27 | 0.49 | 0.78 | 0.51 |
| 18 | 2.42 | Se 61% | 1.85 | 1.28 | 0.08 | 1.07 |
| 19 | 2.45 | Se 55% | 0.40 | 0.58 | 0.95 | 0.64 |
| 20 | 2.50 | Se 55% | 0.73 | 0.68 | 1.56 | 0.99 |
| 21 | 2.52 | Se 66% | 1.54 | 1.36 | 0.36 | 1.09 |
| 22 | 2.66 | Se 66% | 0.97 | 0.61 | 0.69 | 0.76 |
| 23 | 2.69 | Se 60% | 3.71 | 1.13 | 0.66 | 1.83 |
| 24 | 2.73 | Se 60% | 1.25 | 0.55 | 1.57 | 1.12 |
| 25 | 2.75 | Se 68% | 2.46 | 0.84 | 0.48 | 1.26 |
| 26 | 2.90 | Se 71% | 2.23 | 1.45 | 1.02 | 1.57 |
| 27 | 3.04 | Se 55% | 2.34 | 0.71 | 0.32 | 1.13 |
| 28 | 3.08 | Se 50% | 0.77 | 0.96 | 0.49 | 0.74 |
| 29 | 3.21 | Se 60% | 2.17 | 0.94 | 1.63 | 1.58 |
| 30 | 3.26 | Se 68% | 2.42 | 1.25 | 1.56 | 1.74 |
| 31 | 3.27 | Se 76% | 1.19 | 0.83 | 1.70 | 1.24 |
| 32 | 3.34 | Se 72% | 0.73 | 0.68 | 1.11 | 0.84 |
| 33 | 3.37 | Se 68% | 1.62 | 0.72 | 0.73 | 1.02 |
| 34 | 3.46 | Se 74% | 0.74 | 0.59 | 2.15 | 1.16 |
| 35 | 3.51 | Se 68% | 0.83 | 0.95 | 1.73 | 1.17 |
| 36 | 3.61 | Se 68% | 0.64 | 0.62 | 1.56 | 0.94 |
| 37 | 3.67 | Se 58% | 0.92 | 0.92 | 2.17 | 1.33 |
| 38 | 3.72 | Se 74% | 0.89 | 0.62 | 0.88 | 0.80 |
| 39 | 3.86 | Se 77% | 1.28 | 1.24 | 1.89 | 1.47 |
| 40 | 3.93 | Se 78% | 1.37 | 1.25 | 1.37 | 1.33 |
| 41 | 4.00 | Se 52% | 1.44 | 0.97 | 3.10 | 1.84 |
| 42 | 4.13 | Se 58% | 1.26 | 1.04 | 1.03 | 1.11 |
| 43 | 4.16 | Se 59% | 1.16 | 1.18 | 1.65 | 1.33 |
| 44 | 4.31 | Se 62% | 1.32 | 1.17 | 1.84 | 1.44 |
| 45 | 4.40 | Se 49% | 1.50 | 1.30 | 3.06 | 1.95 |
| 46 | 4.53 | Se 42% | 0.40 | 0.43 | 0.14 | 0.32 |
| 47 | 4.64 | Se 45% | 1.12 | 1.71 | 0.45 | 1.09 |
| 48 | 4.79 | Se 46% | 1.27 | 1.41 | 0.51 | 1.06 |
| 49 | 4.84 | Se 54% | 1.89 | 1.35 | 1.39 | 1.54 |
| 50 | 4.85 | Se 44% | 0.92 | 0.40 | 1.36 | 0.89 |
| 51 | 4.93 | Se 50% | 1.07 | 1.99 | 1.05 | 1.37 |
| 52 | 4.95 | Se 47% | 0.86 | 0.89 | 1.29 | 1.01 |
| 53 | 5.05 | Se 51% | 1.38 | 0.86 | 1.61 | 1.28 |
| 54 | 5.07 | Se 54% | 1.76 | 0.68 | 1.12 | 1.18 |
| 55 | 5.08 | Se 57% | 1.42 | 0.76 | 1.77 | 1.32 |
| 56 | 5.20 | Se 55% | 1.41 | 0.87 | 2.37 | 1.55 |
| 57 | 5.24 | Se 54% | 1.49 | 1.14 | 3.56 | 2.06 |
| 58 | 5.31 | Se 48% | 1.14 | 0.96 | 2.36 | 1.49 |
| 59 | 5.42 | Se 49% | 1.62 | 0.75 | 2.29 | 1.55 |
| 60 | 5.44 | Se 38% | 0.55 | 1.04 | 0.22 | 0.60 |
| 61 | 5.56 | Se 48% | 1.33 | 1.46 | 1.78 | 1.53 |
| 62 | 5.61 | Se 44% | 1.09 | 1.30 | 1.57 | 1.32 |
| 63 | 5.75 | Mn 39% | 0.47 | 1.34 | 1.41 | 1.07 |
| 64 | 5.80 | Mn 49% | 0.41 | 1.18 | 1.32 | 0.97 |
| 65 | 5.87 | Mn 45% | 1.33 | 0.49 | 1.02 | 0.94 |
| 66 | 5.91 | Mn 41% | 0.19 | 0.59 | 2.02 | 0.94 |
| 67 | 6.06 | Mn 44% | 0.69 | 1.16 | 0.53 | 0.80 |
| 68 | 6.12 | O 35% | 0.57 | 0.44 | 0.54 | 0.52 |
| 69 | 6.26 | Mn 36% | 0.33 | 0.83 | 0.63 | 0.60 |
| 70 | 6.60 | Mn 39% | 0.25 | 0.93 | 0.16 | 0.45 |
| 71 | 6.69 | Mn 44% | 0.94 | 0.52 | 0.27 | 0.58 |
| 72 | 6.93 | Mn 43% | 1.19 | 0.17 | 0.27 | 0.54 |
| 73 | 6.95 | Se 80% | 0.02 | 0.65 | 0.21 | 0.29 |
| 74 | 7.08 | Se 95% | −0.24 | 0.70 | 0.09 | 0.18 |
| 75 | 7.12 | Mn 52% | 1.69 | 0.31 | 0.19 | 0.73 |
| 76 | 7.59 | O 43% | 0.01 | 1.17 | 0.07 | 0.42 |
| 77 | 7.66 | Se 95% | −0.31 | 0.24 | −0.68 | −0.25 |
| 78 | 7.78 | Mn 38% | 0.68 | 1.16 | 0.12 | 0.65 |
| 79 | 7.88 | O 38% | 0.74 | 0.37 | 0.52 | 0.54 |
| 80 | 7.98 | Se 96% | 0.15 | 0.25 | −0.12 | 0.10 |
| 81 | 8.02 | Se 60% | −0.13 | 0.15 | 0.13 | 0.05 |
| 82 | 8.05 | Se 49% | −0.17 | 0.22 | 0.12 | 0.06 |
| 83 | 8.17 | Se 98% | 0.19 | 0.20 | 0.03 | 0.14 |
| 84 | 8.29 | Se 96% | 0.35 | −0.14 | 0.42 | 0.21 |
| 85 | 8.82 | O 49% | 0.59 | 0.58 | 0.14 | 0.44 |
| 86 | 9.15 | Ti 57% | 0.37 | 0.25 | 0.81 | 0.47 |
| 87 | 9.24 | O 69% | 0.33 | 0.40 | 0.48 | 0.40 |
| 88 | 9.42 | O 55% | 0.60 | 0.16 | 0.64 | 0.47 |
| 89 | 9.57 | O 51% | 0.74 | 0.09 | 0.33 | 0.39 |
| 90 | 10.67 | O 46% | 0.44 | 0.28 | 1.27 | 0.66 |
| 91 | 10.85 | Ti 48% | 0.39 | 0.33 | 1.13 | 0.62 |
| 92 | 10.99 | O 61% | 0.83 | 0.72 | 1.31 | 0.95 |
| 93 | 12.23 | O 71% | 0.51 | 0.53 | 2.53 | 1.19 |
| 94 | 13.31 | O 90% | 0.81 | 0.57 | 1.22 | 0.86 |
| 95 | 13.57 | O 95% | 0.61 | 0.61 | 1.63 | 0.95 |
| 96 | 14.12 | O 52% | 0.29 | 0.24 | 0.38 | 0.30 |
| 97 | 14.59 | O 74% | 0.54 | 0.43 | 0.99 | 0.65 |
| 98 | 16.14 | O 91% | 0.54 | 0.48 | 1.41 | 0.81 |
| 99 | 16.87 | O 64% | 0.61 | 0.43 | 1.19 | 0.74 |
| 100 | 17.17 | O 61% | 0.23 | 0.45 | 1.42 | 0.70 |
| 101 | 17.96 | O 79% | 0.79 | 0.45 | 0.32 | 0.52 |
| 102 | 18.36 | O 81% | 0.47 | 0.14 | 0.59 | 0.40 |
| 103 | 18.89 | O 82% | 0.41 | 0.11 | 0.52 | 0.35 |
| 104 | 19.85 | O 86% | 0.33 | 0.19 | 0.54 | 0.35 |
| 105 | 20.32 | O 87% | 0.62 | 0.44 | 0.13 | 0.40 |
| 106 | 20.74 | O 94% | 0.31 | 0.51 | 0.39 | 0.41 |
| 107 | 20.99 | O 95% | 0.83 | 0.29 | 0.35 | 0.49 |
| 108 | 21.49 | O 95% | 0.79 | 0.32 | 0.30 | 0.47 |

Over the whole mesh, with the branches numbered by frequency at each wave vector:

| Branch | Range (THz) | Mean γ | Its standard deviation | Heat capacity at 300 K (k) | Mostly |
| --- | --- | --- | --- | --- | --- |
| 1 | 0.25 to 1.38 | 0.86 | 0.50 | 0.998 | Se 71% |
| 2 | 0.28 to 1.48 | 1.14 | 0.50 | 0.997 | Se 70% |
| 3 | 0.49 to 1.52 | 1.41 | 0.52 | 0.997 | Se 72% |
| 4 | 1.02 to 1.57 | 1.42 | 0.49 | 0.996 | Se 72% |
| 5 | 1.18 to 1.64 | 1.16 | 0.45 | 0.995 | Se 73% |
| 6 | 1.34 to 1.75 | 0.98 | 0.47 | 0.995 | Se 71% |
| 7 | 1.39 to 1.82 | 1.16 | 0.49 | 0.994 | Se 68% |
| 8 | 1.52 to 1.90 | 1.16 | 0.48 | 0.994 | Se 69% |
| 9 | 1.65 to 1.94 | 1.13 | 0.36 | 0.993 | Se 65% |
| 10 | 1.75 to 1.99 | 0.97 | 0.33 | 0.992 | Se 67% |
| 11 | 1.89 to 2.06 | 1.04 | 0.34 | 0.992 | Se 67% |
| 12 | 1.95 to 2.11 | 1.11 | 0.25 | 0.991 | Se 69% |
| 13 | 2.00 to 2.18 | 1.08 | 0.25 | 0.991 | Se 70% |
| 14 | 2.07 to 2.23 | 1.16 | 0.23 | 0.990 | Se 72% |
| 15 | 2.13 to 2.31 | 1.19 | 0.23 | 0.990 | Se 69% |
| 16 | 2.21 to 2.36 | 1.20 | 0.28 | 0.989 | Se 66% |
| 17 | 2.29 to 2.41 | 1.09 | 0.28 | 0.988 | Se 63% |
| 18 | 2.36 to 2.49 | 1.14 | 0.27 | 0.988 | Se 63% |
| 19 | 2.42 to 2.61 | 1.07 | 0.25 | 0.987 | Se 62% |
| 20 | 2.47 to 2.68 | 1.12 | 0.25 | 0.986 | Se 61% |
| 21 | 2.53 to 2.73 | 1.33 | 0.24 | 0.985 | Se 63% |
| 22 | 2.63 to 2.78 | 1.28 | 0.23 | 0.985 | Se 64% |
| 23 | 2.67 to 2.82 | 1.37 | 0.24 | 0.984 | Se 66% |
| 24 | 2.70 to 2.92 | 1.38 | 0.23 | 0.983 | Se 67% |
| 25 | 2.77 to 2.97 | 1.42 | 0.26 | 0.983 | Se 69% |
| 26 | 2.84 to 3.06 | 1.30 | 0.23 | 0.982 | Se 68% |
| 27 | 2.91 to 3.14 | 1.19 | 0.21 | 0.981 | Se 65% |
| 28 | 2.98 to 3.16 | 1.13 | 0.21 | 0.980 | Se 66% |
| 29 | 3.04 to 3.24 | 1.13 | 0.21 | 0.979 | Se 67% |
| 30 | 3.13 to 3.28 | 1.10 | 0.18 | 0.978 | Se 68% |
| 31 | 3.19 to 3.35 | 1.08 | 0.18 | 0.978 | Se 70% |
| 32 | 3.27 to 3.39 | 1.06 | 0.17 | 0.977 | Se 69% |
| 33 | 3.31 to 3.44 | 1.02 | 0.17 | 0.976 | Se 67% |
| 34 | 3.36 to 3.49 | 1.07 | 0.16 | 0.975 | Se 66% |
| 35 | 3.40 to 3.56 | 1.03 | 0.14 | 0.974 | Se 64% |
| 36 | 3.50 to 3.61 | 1.03 | 0.12 | 0.973 | Se 65% |
| 37 | 3.56 to 3.68 | 1.01 | 0.14 | 0.973 | Se 66% |
| 38 | 3.64 to 3.78 | 1.09 | 0.12 | 0.971 | Se 65% |
| 39 | 3.71 to 3.87 | 1.13 | 0.15 | 0.970 | Se 66% |
| 40 | 3.78 to 4.02 | 1.36 | 0.29 | 0.968 | Se 63% |
| 41 | 3.83 to 4.08 | 1.43 | 0.31 | 0.967 | Se 59% |
| 42 | 3.97 to 4.17 | 1.36 | 0.27 | 0.965 | Se 59% |
| 43 | 4.08 to 4.24 | 1.39 | 0.16 | 0.964 | Se 57% |
| 44 | 4.22 to 4.35 | 1.31 | 0.18 | 0.962 | Se 58% |
| 45 | 4.32 to 4.50 | 1.36 | 0.26 | 0.960 | Se 49% |
| 46 | 4.41 to 4.58 | 1.24 | 0.29 | 0.958 | Se 48% |
| 47 | 4.49 to 4.71 | 1.14 | 0.23 | 0.956 | Se 46% |
| 48 | 4.60 to 4.78 | 1.03 | 0.15 | 0.954 | Se 42% |
| 49 | 4.67 to 4.85 | 1.17 | 0.19 | 0.953 | Se 46% |
| 50 | 4.74 to 4.90 | 1.20 | 0.18 | 0.952 | Se 46% |
| 51 | 4.83 to 4.94 | 1.11 | 0.13 | 0.950 | Se 48% |
| 52 | 4.90 to 5.00 | 1.17 | 0.11 | 0.949 | Se 51% |
| 53 | 4.95 to 5.05 | 1.18 | 0.12 | 0.948 | Se 53% |
| 54 | 5.01 to 5.10 | 1.19 | 0.12 | 0.947 | Se 53% |
| 55 | 5.05 to 5.21 | 1.29 | 0.17 | 0.946 | Se 50% |
| 56 | 5.10 to 5.27 | 1.37 | 0.18 | 0.945 | Se 50% |
| 57 | 5.13 to 5.30 | 1.40 | 0.25 | 0.944 | Se 49% |
| 58 | 5.22 to 5.37 | 1.36 | 0.21 | 0.943 | Se 48% |
| 59 | 5.27 to 5.43 | 1.22 | 0.26 | 0.941 | Se 45% |
| 60 | 5.31 to 5.48 | 1.29 | 0.27 | 0.940 | Se 44% |
| 61 | 5.34 to 5.58 | 1.31 | 0.19 | 0.938 | Se 42% |
| 62 | 5.48 to 5.66 | 1.35 | 0.18 | 0.936 | Se 43% |
| 63 | 5.56 to 5.77 | 1.12 | 0.20 | 0.934 | Mn 37% |
| 64 | 5.66 to 5.84 | 1.07 | 0.16 | 0.932 | Mn 40% |
| 65 | 5.75 to 5.88 | 0.99 | 0.14 | 0.931 | Mn 42% |
| 66 | 5.77 to 5.95 | 0.89 | 0.13 | 0.929 | Mn 41% |
| 67 | 5.91 to 6.05 | 0.89 | 0.13 | 0.927 | Mn 43% |
| 68 | 6.03 to 6.15 | 0.90 | 0.22 | 0.925 | Mn 38% |
| 69 | 6.11 to 6.36 | 0.43 | 0.11 | 0.921 | O 33% |
| 70 | 6.24 to 6.59 | 0.54 | 0.09 | 0.916 | Mn 40% |
| 71 | 6.44 to 6.74 | 0.63 | 0.09 | 0.914 | Mn 50% |
| 72 | 6.58 to 6.93 | 0.61 | 0.06 | 0.908 | Mn 47% |
| 73 | 6.74 to 6.97 | 0.44 | 0.12 | 0.905 | Se 44% |
| 74 | 6.95 to 7.07 | 0.32 | 0.14 | 0.902 | Se 73% |
| 75 | 7.06 to 7.12 | 0.24 | 0.10 | 0.899 | Se 85% |
| 76 | 7.56 to 7.75 | 0.36 | 0.23 | 0.884 | Se 33% |
| 77 | 7.64 to 7.82 | 0.13 | 0.24 | 0.882 | Se 65% |
| 78 | 7.68 to 7.89 | 0.35 | 0.17 | 0.879 | Se 39% |
| 79 | 7.87 to 8.01 | 0.28 | 0.17 | 0.876 | Se 51% |
| 80 | 7.93 to 8.09 | 0.28 | 0.18 | 0.874 | Se 49% |
| 81 | 8.01 to 8.15 | 0.16 | 0.15 | 0.872 | Se 67% |
| 82 | 8.06 to 8.21 | 0.26 | 0.11 | 0.870 | Se 44% |
| 83 | 8.17 to 8.24 | 0.19 | 0.11 | 0.868 | Se 78% |
| 84 | 8.28 to 8.31 | 0.24 | 0.02 | 0.865 | Se 92% |
| 85 | 8.78 to 9.02 | 0.57 | 0.09 | 0.846 | O 39% |
| 86 | 9.04 to 9.17 | 0.40 | 0.08 | 0.840 | O 50% |
| 87 | 9.25 to 9.47 | 0.37 | 0.08 | 0.832 | O 64% |
| 88 | 9.34 to 9.67 | 0.50 | 0.10 | 0.828 | O 49% |
| 89 | 9.57 to 10.03 | 0.38 | 0.09 | 0.817 | O 47% |
| 90 | 10.13 to 10.65 | 0.34 | 0.10 | 0.798 | O 46% |
| 91 | 10.92 to 11.99 | 0.90 | 0.09 | 0.761 | O 49% |
| 92 | 11.09 to 12.24 | 0.97 | 0.13 | 0.752 | O 59% |
| 93 | 12.23 to 13.19 | 0.99 | 0.25 | 0.721 | O 71% |
| 94 | 13.20 to 13.42 | 0.80 | 0.06 | 0.696 | O 83% |
| 95 | 13.47 to 13.70 | 0.75 | 0.18 | 0.684 | O 84% |
| 96 | 13.86 to 14.09 | 0.57 | 0.28 | 0.671 | O 67% |
| 97 | 14.34 to 14.57 | 0.73 | 0.03 | 0.652 | O 82% |
| 98 | 14.89 to 16.17 | 0.70 | 0.07 | 0.606 | O 71% |
| 99 | 16.37 to 16.79 | 0.73 | 0.01 | 0.575 | O 73% |
| 100 | 17.08 to 17.29 | 0.72 | 0.02 | 0.552 | O 68% |
| 101 | 17.94 to 18.18 | 0.52 | 0.03 | 0.520 | O 78% |
| 102 | 18.16 to 18.36 | 0.46 | 0.03 | 0.514 | O 80% |
| 103 | 18.74 to 19.24 | 0.34 | 0.01 | 0.488 | O 82% |
| 104 | 19.79 to 20.08 | 0.38 | 0.02 | 0.457 | O 84% |
| 105 | 20.31 to 20.48 | 0.37 | 0.02 | 0.442 | O 88% |
| 106 | 20.71 to 20.80 | 0.44 | 0.02 | 0.429 | O 93% |
| 107 | 20.96 to 21.02 | 0.48 | 0.01 | 0.422 | O 96% |
| 108 | 21.44 to 21.49 | 0.47 | 0.00 | 0.406 | O 95% |

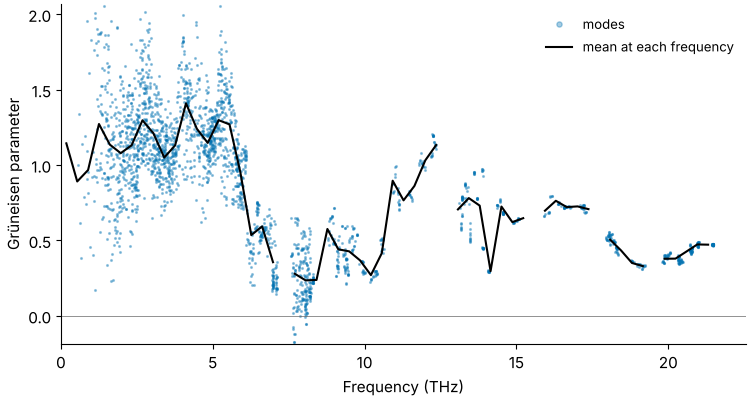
The volume Grüneisen parameters of 2,500 modes of S10 picked at random from the mesh, of which 10 lie outside the plot. A positive one softens as the crystal swells. Modes with a negative one hold 0.6% of the heat capacity at 300 K.

#### Expansion to first order

Warming at a fixed cell builds up a thermal pressure, positive in compression, whose slope with temperature is Σ c·γᵢ/V over the modes, where c is a mode's heat capacity. Letting the cell yield turns that into α = S·Σ c·γ/V. At 300 K, Cv = 2.6511 k per atom and V = 19.020 Å³ per atom, so Cv/V = 1.9244 MPa/K.

| Direction | γ, weighted by heat capacity | Thermal pressure's slope (MPa/K) | α (10⁻⁶/K) |
| --- | --- | --- | --- |
| xx | 0.954 | 1.836 | 12.03 |
| yy | 0.843 | 1.621 | 12.73 |
| zz | 1.073 | 2.065 | 10.99 |
| yz | −0.064 | −0.122 | −19.83 |
| xz | 0.023 | 0.044 | −0.05 |
| xy | −0.023 | −0.044 | −5.16 |

The first three add up to a volume coefficient of 35.7×10⁻⁶/K, and the shears are engineering strains. The tensor's principal values are 1.6, 12.0, 22.2×10⁻⁶/K. Zero-point motion alone swells the static cell by 0.47% in volume. The heat capacity at constant pressure adds T·V·α·C·α, which is 0.0281 k per atom at 300 K.

| T (K) | γ = αBV/Cv | α along a (10⁻⁶/K) | along b | along c | α volume | Volume over the static one (%) | Cp (J/(K mol of atoms)) |
| --- | --- | --- | --- | --- | --- | --- | --- |
| 30 | 1.269 | 1.95 | 2.29 | 0.47 | 7.14 | 0.475 | 3.261 |
| 40 | 1.231 | 3.39 | 3.43 | 1.16 | 11.17 | 0.484 | 5.265 |
| 50 | 1.198 | 4.74 | 4.52 | 1.92 | 14.83 | 0.497 | 7.183 |
| 75 | 1.129 | 7.24 | 6.78 | 3.53 | 21.73 | 0.543 | 11.182 |
| 100 | 1.078 | 8.77 | 8.30 | 4.65 | 26.07 | 0.604 | 14.068 |
| 125 | 1.041 | 9.73 | 9.30 | 5.45 | 28.89 | 0.673 | 16.157 |
| 150 | 1.014 | 10.39 | 9.97 | 6.06 | 30.84 | 0.747 | 17.723 |
| 200 | 0.977 | 11.21 | 10.77 | 6.91 | 33.32 | 0.908 | 19.898 |
| 250 | 0.955 | 11.71 | 11.22 | 7.46 | 34.80 | 1.079 | 21.311 |
| 300 | 0.940 | 12.03 | 11.49 | 7.83 | 35.75 | 1.255 | 22.276 |
| 350 | 0.930 | 12.26 | 11.67 | 8.07 | 36.39 | 1.436 | 22.962 |
| 400 | 0.923 | 12.42 | 11.79 | 8.25 | 36.85 | 1.619 | 23.467 |
| 450 | 0.918 | 12.54 | 11.88 | 8.38 | 37.17 | 1.804 | 23.850 |
| 500 | 0.914 | 12.63 | 11.95 | 8.47 | 37.42 | 1.991 | 24.151 |
| 600 | 0.909 | 12.75 | 12.03 | 8.60 | 37.75 | 2.367 | 24.591 |
| 700 | 0.906 | 12.83 | 12.09 | 8.68 | 37.96 | 2.745 | 24.904 |
| 800 | 0.904 | 12.88 | 12.12 | 8.73 | 38.10 | 3.126 | 25.144 |
| 900 | 0.902 | 12.91 | 12.15 | 8.77 | 38.20 | 3.507 | 25.339 |
| 1000 | 0.901 | 12.94 | 12.17 | 8.80 | 38.27 | 3.890 | 25.505 |

Under 30 K the mesh is too coarse for the few modes that count.

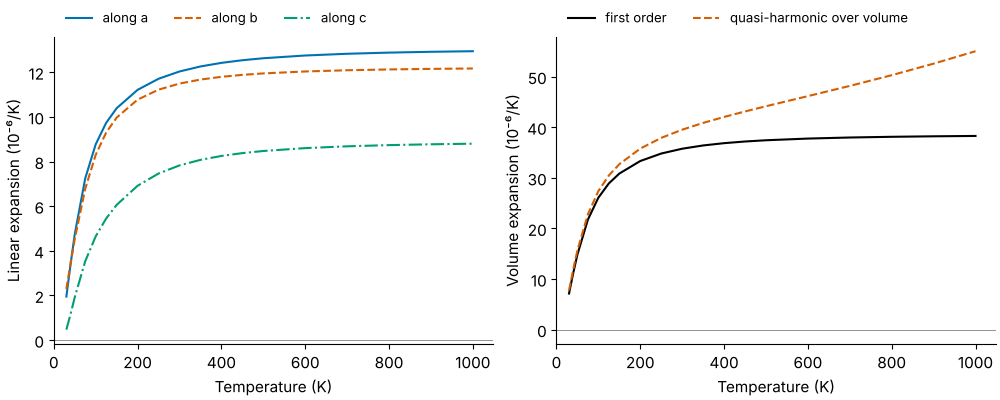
The coefficients of thermal expansion of S10, along the conventional cell's axes to first order (left) and of its volume (right). The quasi-harmonic curve ends where its least free energy leaves the volumes in the fit, or at 1,000 K.

#### The quasi-harmonic approximation over volume

At each of these volumes the cell's shape and the atoms were relaxed in the static potential, and the phonons were calculated again. Energies are in meV per atom, the static one being measured from the static minimum.

| Change (%) | Volume (Å³/atom) | Static energy | Static pressure (GPa) | Lowest mode (THz) | Mean (THz) | Phonons' free energy at 0 K | 300 K | 600 K | 900 K | In the fit |
| --- | --- | --- | --- | --- | --- | --- | --- | --- | --- | --- |
| −3.5 | 18.354 | 3.93 | 1.959 | 0.26 | 6.825 | 42.34 | −7.42 | −130.93 | −293.22 | yes |
| −2.0 | 18.640 | 1.25 | 1.069 | 0.25 | 6.752 | 41.89 | −8.60 | −133.17 | −296.53 | yes |
| −1.0 | 18.830 | 0.31 | 0.517 | 0.25 | 6.703 | 41.58 | −9.43 | −134.72 | −298.83 | yes |
| 0.0 | 19.020 | 0.00 | 0.000 | 0.25 | 6.658 | 41.30 | −10.16 | −136.09 | −300.86 | yes |
| 1.0 | 19.210 | 0.30 | −0.492 | 0.24 | 6.616 | 41.04 | −10.82 | −137.33 | −302.70 | yes |
| 2.0 | 19.400 | 1.16 | −0.956 | 0.24 | 6.573 | 40.78 | −11.55 | −138.72 | −304.76 | yes |
| 3.5 | 19.686 | 3.44 | −1.600 | 0.23 | 6.508 | 40.37 | −12.71 | −140.91 | −308.01 | yes |
| 5.0 | 19.971 | 6.82 | −2.183 | 0.23 | 6.444 | 39.98 | −13.91 | −143.21 | −311.42 | yes |
| 7.0 | 20.351 | 12.82 | −2.841 | 0.22 | 6.365 | 39.49 | −15.55 | −146.35 | −316.09 | yes |
| 9.5 | 20.827 | 22.17 | −3.424 | 0.20 | 6.307 | 39.13 | −16.85 | −148.86 | −319.84 | no |

Modes that are imaginary or under 0.1 THz are left out of the sums, and take their entropy with them. So the fit uses the longest run of volumes round the static one in which a real lowest mode keeps a third of its frequency, the share that is left out changes by under 0.05%, the cell relaxed, and the results lie on smooth curves.

The static energy is fitted by a third-order Birch–Murnaghan curve, which gives the calculated pressures within 0.04 GPa, and the phonons' free energy by a parabola, which misses it at 300 K by at most 0.093 meV per atom. Their sum F is least at the equilibrium volume. There B = V·∂²F/∂V², α = (∂s/∂V)/B with s the entropy, and Cp = Cv + T·V·B·α².

| T (K) | Volume (Å³/atom) | B (GPa) | α volume (10⁻⁶/K) | The same to first order | Cp (J/(K mol of atoms)) |
| --- | --- | --- | --- | --- | --- |
| 0 | 19.1077 | 49.8 | 0.0 | 0.0 | 0.000 |
| 50 | 19.1137 | 49.6 | 15.7 | 14.8 | 7.222 |
| 75 | 19.1226 | 49.3 | 22.8 | 21.7 | 11.227 |
| 100 | 19.1351 | 49.1 | 27.4 | 26.1 | 14.111 |
| 125 | 19.1486 | 48.8 | 30.5 | 28.9 | 16.199 |
| 150 | 19.1641 | 48.5 | 32.7 | 30.8 | 17.765 |
| 200 | 19.1970 | 47.9 | 35.8 | 33.3 | 19.942 |
| 250 | 19.2325 | 47.3 | 37.9 | 34.8 | 21.359 |
| 300 | 19.2694 | 46.7 | 39.5 | 35.7 | 22.330 |
| 350 | 19.3084 | 46.0 | 40.8 | 36.4 | 23.024 |
| 400 | 19.3483 | 45.4 | 42.0 | 36.8 | 23.539 |
| 450 | 19.3898 | 44.7 | 43.1 | 37.2 | 23.936 |
| 500 | 19.4322 | 44.1 | 44.1 | 37.4 | 24.253 |
| 600 | 19.5201 | 42.7 | 46.1 | 37.8 | 24.735 |
| 700 | 19.6119 | 41.4 | 48.2 | 38.0 | 25.104 |
| 800 | 19.7088 | 40.0 | 50.3 | 38.1 | 25.416 |
| 900 | 19.8106 | 38.6 | 52.6 | 38.2 | 25.701 |
| 1000 | 19.9170 | 37.2 | 55.0 | 38.3 | 25.979 |

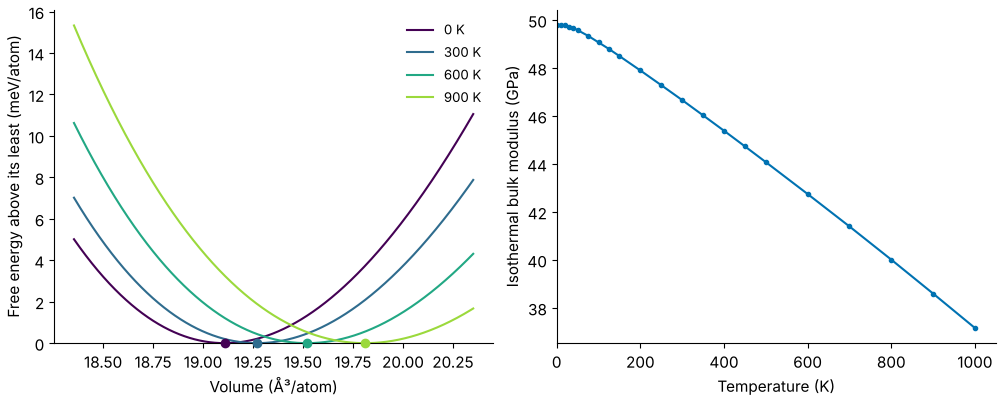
The fitted quasi-harmonic free energy of S10 against volume, each curve measured from its own lowest value, with a dot on each minimum that lies inside the range (left). The bulk modulus is the curvature at the minimum (right).

#### Error bars

The first-order calculation was repeated with a supercell of 936 atoms, a mesh of 8×6×4 and strains of ±1.0%. Its lowest mode is 0.33 THz. At 300 K the two runs give the following.

| Run | α along a (10⁻⁶/K) | along b | along c | α volume | γ = αBV/Cv | Static B (GPa) | Cp (J/(K mol of atoms)) | Entropy (J/(K mol of atoms)) |
| --- | --- | --- | --- | --- | --- | --- | --- | --- |
| Main | 12.03 | 11.49 | 7.83 | 35.75 | 0.94 | 50.61 | 22.28 | 31.64 |
| Repeated | 11.84 | 12.44 | 6.45 | 34.78 | 0.92 | 50.72 | 22.26 | 31.64 |

The fit over volume was repeated without an outer volume.

| Fit | B (GPa) | α volume (10⁻⁶/K) |
| --- | --- | --- |
| All volumes | 46.66 | 39.50 |
| Without the smallest | 46.22 | 38.97 |
| Without the largest | 47.45 | 38.34 |

| Value | Source | Arithmetic | Change |
| --- | --- | --- | --- |
| Volume expansion, first order (10⁻⁶/K) | supercell, mesh and strain | 34.78 − 35.75 | −0.97 |
| Volume expansion, first order (10⁻⁶/K) | the two theories | 39.50 − 35.75 | 3.75 |
| Volume expansion, quasi-harmonic over volume (10⁻⁶/K) | the two theories | 35.75 − 39.50 | −3.75 |
| Volume expansion, quasi-harmonic over volume (10⁻⁶/K) | the fit's range | 38.34 − 39.50 | −1.16 |
| Grüneisen parameter, αBV/Cv | supercell, mesh and strain | 0.92 − 0.94 | −0.02 |
| Grüneisen parameter, αBV/Cv | the two theories | 3.75 × 0.0263, which is BV/Cv in 10⁶ K | 0.10 |
| Cp (J/(K mol of atoms)) | supercell, mesh and strain | 22.26 − 22.28 | −0.02 |
| Cp (J/(K mol of atoms)) | the expansion's bar | 2 × 3.87/35.75 × 0.23, which is Cp − Cv | 0.05 |
| Vibrational entropy (J/(K mol of atoms)) | supercell, mesh and strain | 31.64 − 31.64 | 0.00 |
| Static bulk modulus (GPa) | supercell, mesh and strain | 50.72 − 50.61 | 0.11 |
| Bulk modulus, quasi-harmonic over volume (GPa) | the fit's range | 47.45 − 46.66 | 0.79 |

A value's bar is the root of the sum of the squares of its changes, and at least one in the last place that is printed.

### The polymorph's values

| At 300 K | Value | Error bar | The bar covers |
| --- | --- | --- | --- |
| Volume expansion, first order (10⁻⁶/K) | 35.7 | ±3.9 | supercell, mesh and strain; the two theories |
| Volume expansion, quasi-harmonic over volume (10⁻⁶/K) | 39.5 | ±3.9 | the two theories; the fit's range |
| Grüneisen parameter, αBV/Cv | 0.94 | ±0.10 | supercell, mesh and strain; the two theories |
| Cp (J/(K mol of atoms)) | 22.28 | ±0.05 | supercell, mesh and strain; the expansion's bar |
| Vibrational entropy (J/(K mol of atoms)) | 31.64 | ±0.01 | supercell, mesh and strain |
| Static bulk modulus (GPa) | 50.6 | ±0.1 | supercell, mesh and strain |
| Bulk modulus, quasi-harmonic over volume (GPa) | 46.7 | ±0.8 | the fit's range |
| Cp (J/(g K)) | 0.397 | ±0.001 | supercell, mesh and strain; the expansion's bar |
| Debye temperature of the hot limit, from the mean square frequency (K) | 520 | not calculated | nothing |

The linear expansion of S10 at 300 K, to first order and in 10⁻⁶/K, is:

| Run | Along a | Along b | Along c | Least principal value | Middle | Greatest |
| --- | --- | --- | --- | --- | --- | --- |
| Main | 12.0 | 11.5 | 7.8 | 1.6 | 12.0 | 22.2 |
| Repeated with other settings | 11.8 | 12.4 | 6.4 | 2.2 | 11.2 | 21.4 |

As a test, six supercells were drawn from the harmonic phonons' own distribution of displacements, with zero-point motion. This is the rms force that the harmonic constants miss in them, as a share of the whole, at the first of 100, 300 and 600 K where it passes 40%. The test's supercell is smaller than the phonons', and has harmonic constants of its own. A large share need not shift an element's mean frequency much.

| T (K) | All atoms of S10 | O | Ti | Mn | Se |
| --- | --- | --- | --- | --- | --- |
| 600 | 40% | 34% | 36% | 51% | 43% |

No bar covers anharmonicity beyond the quasi-harmonic level or the functional's error. The potential has no spins, so magnetic order, its heat capacity and its coupling to the lattice are left out. In S10 40% of the rms force at 600 K isn't harmonic, so its values at that temperature and above are rough. No separate long-range electric term is added to the phonons, so the splitting of longitudinal from transverse optical modes is missing at Γ and rough near it. Values above room temperature assume that the phase survives. The electrons' heat capacity is left out.

The route over volume fits a parabola to the phonons' free energy and entropy. On the same volumes, other polynomials give:

| T (K) | Fit | Volume expansion (10⁻⁶/K) | Bulk modulus (GPa) |
| --- | --- | --- | --- |
| 900 | Parabola, as above | 52.6 | 38.6 |
| 900 | Cubic | 61.7 | 32.7 |
| 900 | Quartic | 62.5 | 33.3 |

So these quasi-harmonic values hang on the fit's order, which no bar covers. The higher orders also follow the noise more, so they don't replace the parabola's.

## Thermal conductivity of the lattice of polymorph S10

The phonons here are calculated in the learned interatomic potential that was used for the structure search.

Phonons carry heat in two ways. Each mode travels as a particle until it is scattered, which gives κ = Σ c·v·v·τ/V from its heat capacity c, group velocity v and lifetime τ. Where branches lie closer together than their widths, heat also passes between them like a wave. That second part, the coherence, comes from the terms of the Green–Kubo formula that join two different branches at one wave vector, each weighted by a Lorentzian of their difference in frequency with the sum of their widths. It is negligible in simple crystals, but its share grows with temperature, and it can dominate in large or soft cells. Both need the modes' widths, and so the cubic part of the energy.

### Polymorph S10

The structure (36 atoms in the primitive cell) is at rest in the potential, and its harmonic constants come from a supercell of 2160 atoms.

#### How anharmonic it is

Six supercells were drawn at each temperature from the harmonic phonons' own distribution of displacements, with zero-point motion and without modes under 0.3 THz. The measure is the rms of the force that the harmonic constants miss, over the rms of the whole force. The test's supercell is smaller than the phonons', and has harmonic constants of its own. Perturbation theory is taken here to be rough where that passes 0.4.

| T (K) | All atoms | O | Ti | Mn | Se |
| --- | --- | --- | --- | --- | --- |
| 100 | 0.202 | 0.193 | 0.227 | 0.220 | 0.174 |
| 300 | 0.282 | 0.277 | 0.272 | 0.338 | 0.266 |
| 600 | 0.405 | 0.336 | 0.362 | 0.508 | 0.429 |

#### Third-order force constants

Each atom of the primitive cell was moved by ±0.03 Å along each axis, together with each atom within 6.15 Å of it, in a supercell of 144 atoms. That took 64,440 supercells. From the force F on a third atom, Φ = −[F(+,+) − F(+,−) − F(−,+) + F(−,−)]/(4h²), where h is the step. The constants were kept for the 45,774 ordered sets of three atoms, the first in the primitive cell, that all lie within that range of one another. They should not depend on the order of the three, and averaging over the orders changed them by 1.29%. They should also sum to zero over any one atom, since moving the whole crystal costs nothing. The cut-off breaks that rule slightly, and restoring it changed them by 1.34%.

#### Widths

A mode decays into two others, or merges with one, at a rate given by the golden rule, and its width is that rate over 2π. The sum runs over a mesh of 140 wave vectors, of which 71 are distinct, with tetrahedra for the conservation of energy. Natural isotopes add a width that doesn't depend on temperature. Widths here are full widths in THz, and a lifetime is τ = 1/(2π × width). These are the optical modes at Γ. The rule fails for a mode that is wider than its frequency, and overstates the isotopes' width in a flat branch. No separate long-range electric term is added to the phonons, so the splitting of longitudinal from transverse optical modes is missing at Γ and rough near it.

| Mode | THz | Width at 100 K | 300 K | 600 K | From isotopes | Lifetime at 300 K (ps) |
| --- | --- | --- | --- | --- | --- | --- |
| 4 | 1.12 | 0.0268 | 0.0915 | 0.1855 | 0.0001 | 1.74 |
| 5 | 1.34 | 0.0135 | 0.0480 | 0.0980 | 0.0002 | 3.30 |
| 6 | 1.44 | 0.0187 | 0.0656 | 0.1334 | 0.0003 | 2.42 |
| 7 | 1.46 | 0.0091 | 0.0317 | 0.0645 | 0.0002 | 4.98 |
| 8 | 1.59 | 0.0273 | 0.0986 | 0.2039 | 0.0003 | 1.61 |
| 9 | 1.67 | 0.0257 | 0.0908 | 0.1848 | 0.0003 | 1.75 |
| 10 | 1.82 | 0.0140 | 0.0505 | 0.1031 | 0.0005 | 3.12 |
| 11 | 1.89 | 0.0238 | 0.0874 | 0.1792 | 0.0002 | 1.82 |
| 12 | 2.03 | 0.0296 | 0.1113 | 0.2303 | 0.0008 | 1.42 |
| 13 | 2.07 | 0.0192 | 0.0705 | 0.1444 | 0.0008 | 2.23 |
| 14 | 2.15 | 0.0200 | 0.0724 | 0.1481 | 0.0008 | 2.17 |
| 15 | 2.15 | 0.0171 | 0.0620 | 0.1270 | 0.0008 | 2.54 |
| 16 | 2.23 | 0.0163 | 0.0567 | 0.1156 | 0.0010 | 2.76 |
| 17 | 2.34 | 0.0172 | 0.0641 | 0.1320 | 0.0013 | 2.43 |
| 18 | 2.42 | 0.0224 | 0.0782 | 0.1594 | 0.0012 | 2.00 |
| 19 | 2.45 | 0.0234 | 0.0841 | 0.1717 | 0.0003 | 1.89 |
| 20 | 2.50 | 0.0234 | 0.0855 | 0.1753 | 0.0007 | 1.85 |
| 21 | 2.52 | 0.0357 | 0.1285 | 0.2638 | 0.0012 | 1.23 |
| 22 | 2.66 | 0.0195 | 0.0717 | 0.1471 | 0.0015 | 2.18 |
| 23 | 2.69 | 0.0494 | 0.1669 | 0.3399 | 0.0010 | 0.948 |
| 24 | 2.73 | 0.0276 | 0.0944 | 0.1928 | 0.0010 | 1.67 |
| 25 | 2.75 | 0.0265 | 0.0942 | 0.1941 | 0.0014 | 1.66 |
| 26 | 2.90 | 0.0442 | 0.1472 | 0.2983 | 0.0024 | 1.06 |
| 27 | 3.04 | 0.0450 | 0.1498 | 0.3034 | 0.0015 | 1.05 |
| 28 | 3.08 | 0.0197 | 0.0709 | 0.1462 | 0.0011 | 2.21 |
| 29 | 3.21 | 0.0308 | 0.1061 | 0.2175 | 0.0019 | 1.47 |
| 30 | 3.26 | 0.0376 | 0.1263 | 0.2567 | 0.0018 | 1.24 |
| 31 | 3.27 | 0.0375 | 0.1228 | 0.2489 | 0.0037 | 1.26 |
| 32 | 3.34 | 0.0351 | 0.1156 | 0.2345 | 0.0021 | 1.35 |
| 33 | 3.37 | 0.0322 | 0.1061 | 0.2154 | 0.0023 | 1.47 |
| 34 | 3.46 | 0.0389 | 0.1260 | 0.2549 | 0.0021 | 1.24 |
| 35 | 3.51 | 0.0448 | 0.1455 | 0.2959 | 0.0028 | 1.07 |
| 36 | 3.61 | 0.0315 | 0.1130 | 0.2382 | 0.0025 | 1.38 |
| 37 | 3.67 | 0.0366 | 0.1217 | 0.2470 | 0.0006 | 1.30 |
| 38 | 3.72 | 0.0310 | 0.1033 | 0.2105 | 0.0026 | 1.50 |
| 39 | 3.86 | 0.0389 | 0.1271 | 0.2577 | 0.0029 | 1.22 |
| 40 | 3.93 | 0.0326 | 0.1056 | 0.2140 | 0.0066 | 1.42 |
| 41 | 4.00 | 0.0687 | 0.2154 | 0.4339 | 0.0017 | 0.733 |
| 42 | 4.13 | 0.0659 | 0.2061 | 0.4157 | 0.0019 | 0.765 |
| 43 | 4.16 | 0.0637 | 0.2021 | 0.4090 | 0.0031 | 0.775 |
| 44 | 4.31 | 0.0914 | 0.2804 | 0.5652 | 0.0020 | 0.564 |
| 45 | 4.40 | 0.0552 | 0.1759 | 0.3606 | 0.0068 | 0.871 |
| 46 | 4.53 | 0.0766 | 0.2456 | 0.5018 | 0.0021 | 0.642 |
| 47 | 4.64 | 0.0451 | 0.1464 | 0.2973 | 0.0017 | 1.07 |
| 48 | 4.79 | 0.0614 | 0.1915 | 0.3880 | 0.0025 | 0.820 |
| 49 | 4.84 | 0.0444 | 0.1354 | 0.2735 | 0.0053 | 1.13 |
| 50 | 4.85 | 0.0585 | 0.1819 | 0.3676 | 0.0029 | 0.861 |
| 51 | 4.93 | 0.0518 | 0.1644 | 0.3342 | 0.0045 | 0.943 |
| 52 | 4.95 | 0.0588 | 0.1807 | 0.3669 | 0.0057 | 0.854 |
| 53 | 5.05 | 0.0538 | 0.1605 | 0.3224 | 0.0042 | 0.966 |
| 54 | 5.07 | 0.0719 | 0.2072 | 0.4144 | 0.0113 | 0.728 |
| 55 | 5.08 | 0.0418 | 0.1271 | 0.2556 | 0.0158 | 1.11 |
| 56 | 5.20 | 0.0539 | 0.1578 | 0.3162 | 0.0083 | 0.958 |
| 57 | 5.24 | 0.0499 | 0.1477 | 0.2967 | 0.0057 | 1.04 |
| 58 | 5.31 | 0.0625 | 0.1806 | 0.3612 | 0.0028 | 0.868 |
| 59 | 5.42 | 0.0536 | 0.1596 | 0.3216 | 0.0061 | 0.961 |
| 60 | 5.44 | 0.0496 | 0.1570 | 0.3181 | 0.0030 | 0.995 |
| 61 | 5.56 | 0.0496 | 0.1471 | 0.2960 | 0.0079 | 1.03 |
| 62 | 5.61 | 0.0423 | 0.1287 | 0.2598 | 0.0112 | 1.14 |
| 63 | 5.75 | 0.0574 | 0.1802 | 0.3657 | 0.0041 | 0.864 |
| 64 | 5.80 | 0.0711 | 0.2143 | 0.4313 | 0.0012 | 0.739 |
| 65 | 5.87 | 0.1130 | 0.3196 | 0.6380 | 0.0011 | 0.496 |
| 66 | 5.91 | 0.1482 | 0.4087 | 0.8132 | 0.0080 | 0.382 |
| 67 | 6.06 | 0.0703 | 0.2174 | 0.4460 | 0.0030 | 0.722 |
| 68 | 6.12 | 0.0682 | 0.2083 | 0.4245 | 0.0016 | 0.758 |
| 69 | 6.26 | 0.0809 | 0.2403 | 0.4861 | 0.0036 | 0.653 |
| 70 | 6.60 | 0.0726 | 0.2078 | 0.4177 | 0.0005 | 0.764 |
| 71 | 6.69 | 0.0568 | 0.1767 | 0.3594 | 0.0010 | 0.896 |
| 72 | 6.93 | 0.0584 | 0.1816 | 0.3706 | 0.0050 | 0.853 |
| 73 | 6.95 | 0.0312 | 0.0906 | 0.1821 | 0.1279 | 0.728 |
| 74 | 7.08 | 0.0195 | 0.0536 | 0.1071 | 0.1834 | 0.671 |
| 75 | 7.12 | 0.0581 | 0.1850 | 0.3787 | 0.0000 | 0.860 |
| 76 | 7.59 | 0.1131 | 0.3629 | 0.7672 | 0.0008 | 0.438 |
| 77 | 7.66 | 0.0288 | 0.0748 | 0.1476 | 0.0851 | 0.996 |
| 78 | 7.78 | 0.1118 | 0.3231 | 0.6503 | 0.0021 | 0.489 |
| 79 | 7.88 | 0.0911 | 0.2811 | 0.5726 | 0.0010 | 0.564 |
| 80 | 7.98 | 0.0216 | 0.0547 | 0.1077 | 0.0322 | 1.83 |
| 81 | 8.02 | 0.0373 | 0.1050 | 0.2113 | 0.0219 | 1.25 |
| 82 | 8.05 | 0.0546 | 0.1546 | 0.3118 | 0.0475 | 0.788 |
| 83 | 8.17 | 0.0188 | 0.0477 | 0.0940 | 0.0953 | 1.11 |
| 84 | 8.29 | 0.0230 | 0.0594 | 0.1176 | the rule fails | none |
| 85 | 8.82 | 0.1243 | 0.3921 | 0.8197 | 0.0018 | 0.404 |
| 86 | 9.15 | 0.1811 | 0.5303 | 1.0766 | 0.0214 | 0.288 |
| 87 | 9.24 | 0.0858 | 0.3191 | 0.6982 | 0.0000 | 0.499 |
| 88 | 9.42 | 0.0950 | 0.2818 | 0.5804 | 0.0038 | 0.557 |
| 89 | 9.57 | 0.1225 | 0.3552 | 0.7227 | 0.0027 | 0.445 |
| 90 | 10.67 | 0.1278 | 0.3415 | 0.6822 | 0.0029 | 0.462 |
| 91 | 10.85 | 0.1314 | 0.3661 | 0.7379 | 0.0011 | 0.433 |
| 92 | 10.99 | 0.1514 | 0.4508 | 0.9250 | 0.0009 | 0.352 |
| 93 | 12.23 | 0.1069 | 0.3331 | 0.6875 | 0.0075 | 0.467 |
| 94 | 13.31 | 0.1555 | 0.4609 | 0.9411 | 0.0095 | 0.338 |
| 95 | 13.57 | 0.1841 | 0.6405 | 1.3422 | 0.0079 | 0.245 |
| 96 | 14.12 | 0.1184 | 0.3209 | 0.6488 | 0.0000 | 0.496 |
| 97 | 14.59 | 0.1493 | 0.5437 | 1.1527 | 0.0007 | 0.292 |
| 98 | 16.14 | 0.4017 | 0.8588 | 1.6452 | 0.0004 | 0.185 |
| 99 | 16.87 | 0.3574 | 0.7808 | 1.5002 | 0.0001 | 0.204 |
| 100 | 17.17 | 0.3683 | 0.8402 | 1.6347 | 0.0380 | 0.181 |
| 101 | 17.96 | 0.4075 | 0.8017 | 1.5054 | 0.0076 | 0.197 |
| 102 | 18.36 | 0.5121 | 0.9432 | 1.7475 | 0.0000 | 0.169 |
| 103 | 18.89 | 0.3956 | 0.8099 | 1.5343 | 0.0104 | 0.194 |
| 104 | 19.85 | 0.2120 | 0.4211 | 0.7868 | 0.0168 | 0.363 |
| 105 | 20.32 | 0.3108 | 0.5843 | 1.0762 | 0.0327 | 0.258 |
| 106 | 20.74 | 0.2276 | 0.4080 | 0.7421 | 0.1211 | 0.301 |
| 107 | 20.99 | 0.2784 | 0.5090 | 0.9296 | 0.0878 | 0.267 |
| 108 | 21.49 | 0.2430 | 0.4418 | 0.8047 | 0.0000 | 0.360 |

Over the whole mesh at 300 K, with the branches numbered by frequency and the means weighted by heat capacity:

| Branch | Mean THz | Heat capacity (kJ/(m³ K)) | Mean speed (km/s) | Mean width (THz) | Particle conductivity (mW/(m K)) |
| --- | --- | --- | --- | --- | --- |
| 1 | 0.99 | 20.0 | 1.271 | 0.0304 | 141.9 |
| 2 | 1.10 | 20.0 | 1.358 | 0.0351 | 121.5 |
| 3 | 1.27 | 20.0 | 0.906 | 0.0551 | 50.3 |
| 4 | 1.36 | 20.1 | 0.793 | 0.0672 | 23.6 |
| 5 | 1.46 | 20.1 | 0.608 | 0.0559 | 10.9 |
| 6 | 1.56 | 20.1 | 0.593 | 0.0556 | 10.1 |
| 7 | 1.64 | 20.0 | 0.571 | 0.0717 | 8.7 |
| 8 | 1.73 | 20.0 | 0.540 | 0.0734 | 6.6 |
| 9 | 1.81 | 20.0 | 0.489 | 0.0866 | 4.8 |
| 10 | 1.89 | 20.0 | 0.424 | 0.0674 | 5.1 |
| 11 | 1.96 | 20.0 | 0.365 | 0.0699 | 2.8 |
| 12 | 2.03 | 20.0 | 0.358 | 0.0639 | 2.8 |
| 13 | 2.09 | 20.0 | 0.372 | 0.0657 | 3.2 |
| 14 | 2.15 | 20.0 | 0.307 | 0.0654 | 1.9 |
| 15 | 2.22 | 20.0 | 0.351 | 0.0684 | 2.4 |
| 16 | 2.28 | 19.9 | 0.296 | 0.0744 | 1.5 |
| 17 | 2.35 | 19.9 | 0.293 | 0.0767 | 1.4 |
| 18 | 2.42 | 19.9 | 0.341 | 0.0859 | 1.9 |
| 19 | 2.50 | 19.9 | 0.359 | 0.0887 | 2.1 |
| 20 | 2.56 | 19.9 | 0.429 | 0.0979 | 2.5 |
| 21 | 2.62 | 19.9 | 0.384 | 0.1110 | 1.8 |
| 22 | 2.69 | 19.9 | 0.347 | 0.1123 | 1.4 |
| 23 | 2.75 | 19.8 | 0.305 | 0.1164 | 1.1 |
| 24 | 2.81 | 19.8 | 0.354 | 0.1159 | 1.5 |
| 25 | 2.88 | 19.8 | 0.349 | 0.1179 | 1.4 |
| 26 | 2.94 | 19.8 | 0.375 | 0.1193 | 1.6 |
| 27 | 3.00 | 19.8 | 0.397 | 0.1173 | 1.8 |
| 28 | 3.07 | 19.8 | 0.398 | 0.1134 | 1.9 |
| 29 | 3.15 | 19.7 | 0.376 | 0.1181 | 1.5 |
| 30 | 3.21 | 19.7 | 0.317 | 0.1165 | 1.1 |
| 31 | 3.27 | 19.7 | 0.303 | 0.1185 | 1.1 |
| 32 | 3.32 | 19.7 | 0.288 | 0.1230 | 0.9 |
| 33 | 3.38 | 19.7 | 0.283 | 0.1262 | 0.8 |
| 34 | 3.43 | 19.7 | 0.259 | 0.1341 | 0.7 |
| 35 | 3.49 | 19.6 | 0.276 | 0.1309 | 0.8 |
| 36 | 3.55 | 19.6 | 0.239 | 0.1238 | 0.6 |
| 37 | 3.61 | 19.6 | 0.233 | 0.1292 | 0.5 |
| 38 | 3.70 | 19.6 | 0.284 | 0.1372 | 0.8 |
| 39 | 3.78 | 19.6 | 0.317 | 0.1473 | 0.9 |
| 40 | 3.88 | 19.5 | 0.468 | 0.1586 | 2.2 |
| 41 | 3.95 | 19.5 | 0.466 | 0.1532 | 2.1 |
| 42 | 4.07 | 19.5 | 0.329 | 0.2580 | 0.7 |
| 43 | 4.17 | 19.4 | 0.336 | 0.2780 | 0.6 |
| 44 | 4.28 | 19.4 | 0.290 | 0.2415 | 0.6 |
| 45 | 4.41 | 19.3 | 0.344 | 0.1839 | 1.0 |
| 46 | 4.50 | 19.3 | 0.303 | 0.1759 | 0.6 |
| 47 | 4.59 | 19.3 | 0.352 | 0.1728 | 0.9 |
| 48 | 4.69 | 19.2 | 0.304 | 0.1818 | 0.7 |
| 49 | 4.77 | 19.2 | 0.309 | 0.1663 | 0.7 |
| 50 | 4.83 | 19.2 | 0.243 | 0.1709 | 0.4 |
| 51 | 4.89 | 19.2 | 0.235 | 0.1727 | 0.4 |
| 52 | 4.95 | 19.1 | 0.217 | 0.1691 | 0.3 |
| 53 | 5.00 | 19.1 | 0.197 | 0.1662 | 0.3 |
| 54 | 5.06 | 19.1 | 0.201 | 0.1711 | 0.3 |
| 55 | 5.12 | 19.1 | 0.257 | 0.1639 | 0.5 |
| 56 | 5.17 | 19.1 | 0.247 | 0.1669 | 0.4 |
| 57 | 5.23 | 19.0 | 0.217 | 0.1727 | 0.4 |
| 58 | 5.28 | 19.0 | 0.243 | 0.1668 | 0.4 |
| 59 | 5.36 | 19.0 | 0.246 | 0.1721 | 0.5 |
| 60 | 5.42 | 18.9 | 0.250 | 0.1792 | 0.4 |
| 61 | 5.49 | 18.9 | 0.328 | 0.1776 | 0.8 |
| 62 | 5.59 | 18.9 | 0.281 | 0.1752 | 0.5 |
| 63 | 5.66 | 18.8 | 0.332 | 0.1937 | 0.8 |
| 64 | 5.75 | 18.8 | 0.343 | 0.2043 | 0.8 |
| 65 | 5.82 | 18.8 | 0.236 | 0.2214 | 0.3 |
| 66 | 5.88 | 18.7 | 0.283 | 0.2660 | 0.5 |
| 67 | 5.97 | 18.7 | 0.210 | 0.2718 | 0.2 |
| 68 | 6.08 | 18.6 | 0.203 | 0.3538 | 0.1 |
| 69 | 6.24 | 18.6 | 0.426 | 0.2017 | 1.3 |
| 70 | 6.43 | 18.5 | 0.533 | 0.2045 | 2.0 |
| 71 | 6.54 | 18.4 | 0.483 | 0.2164 | 1.8 |
| 72 | 6.77 | 18.3 | 0.433 | 0.1923 | 1.2 |
| 73 | 6.87 | 18.2 | 0.315 | 0.1929 | 0.8 |
| 74 | 6.99 | 18.2 | 0.154 | 0.2608 | 0.3 |
| 75 | 7.09 | 18.1 | 0.100 | 0.3134 | 0.0 |
| 76 | 7.65 | 17.8 | 0.320 | 0.3075 | 0.4 |
| 77 | 7.72 | 17.8 | 0.282 | 0.2169 | 0.5 |
| 78 | 7.81 | 17.7 | 0.353 | 0.2582 | 0.5 |
| 79 | 7.92 | 17.7 | 0.236 | 0.2217 | 0.3 |
| 80 | 8.01 | 17.6 | 0.273 | 0.2285 | 0.4 |
| 81 | 8.08 | 17.6 | 0.185 | 0.2096 | 0.2 |
| 82 | 8.14 | 17.5 | 0.210 | 0.2239 | 0.2 |
| 83 | 8.20 | 17.5 | 0.095 | 0.2196 | 0.0 |
| 84 | 8.29 | 17.4 | 0.045 | the rule fails | 0.0 |
| 85 | 8.92 | 17.1 | 0.449 | 0.3625 | 0.7 |
| 86 | 9.12 | 16.9 | 0.269 | 0.3616 | 0.2 |
| 87 | 9.35 | 16.8 | 0.527 | 0.2514 | 1.3 |
| 88 | 9.49 | 16.7 | 0.661 | 0.3249 | 1.5 |
| 89 | 9.85 | 16.5 | 0.756 | 0.3809 | 1.8 |
| 90 | 10.41 | 16.1 | 0.942 | 0.3404 | 3.0 |
| 91 | 11.47 | 15.3 | 2.082 | 0.3550 | 14.3 |
| 92 | 11.71 | 15.2 | 3.179 | 0.4843 | 26.6 |
| 93 | 12.52 | 14.6 | 0.858 | 0.3925 | 2.6 |
| 94 | 13.27 | 14.0 | 0.240 | 0.4309 | 0.2 |
| 95 | 13.67 | 13.7 | 0.178 | 0.5417 | 0.2 |
| 96 | 13.93 | 13.5 | 0.663 | 0.4372 | 1.2 |
| 97 | 14.47 | 13.1 | 0.440 | 0.6208 | 0.3 |
| 98 | 15.66 | 12.2 | 2.475 | 0.6741 | 11.1 |
| 99 | 16.55 | 11.6 | 0.513 | 0.7320 | 0.3 |
| 100 | 17.18 | 11.1 | 0.363 | 0.8459 | 0.1 |
| 101 | 18.06 | 10.5 | 0.304 | 0.9139 | 0.1 |
| 102 | 18.26 | 10.4 | 0.242 | 0.8611 | 0.0 |
| 103 | 19.00 | 9.8 | 0.833 | 0.7516 | 0.7 |
| 104 | 19.91 | 9.2 | 0.432 | 0.4712 | 0.2 |
| 105 | 20.37 | 8.9 | 0.233 | 0.6233 | 0.1 |
| 106 | 20.75 | 8.7 | 0.119 | 0.5329 | 0.0 |
| 107 | 20.98 | 8.5 | 0.090 | 0.6116 | 0.0 |
| 108 | 21.46 | 8.2 | 0.070 | 0.7807 | 0.0 |

The heat capacity comes to 1.92 MJ/(m³ K), and the last column to 0.523 W/(m K). The mean mode moves at 0.42 km/s and has a width of 0.22 THz, against a mean spacing between branches of 21.49/108 = 0.20 THz. Weighted by the particle conductivity, the median speed is 1.76 km/s, the median lifetime 5.5 ps and the median mean free path 9.5 nm.

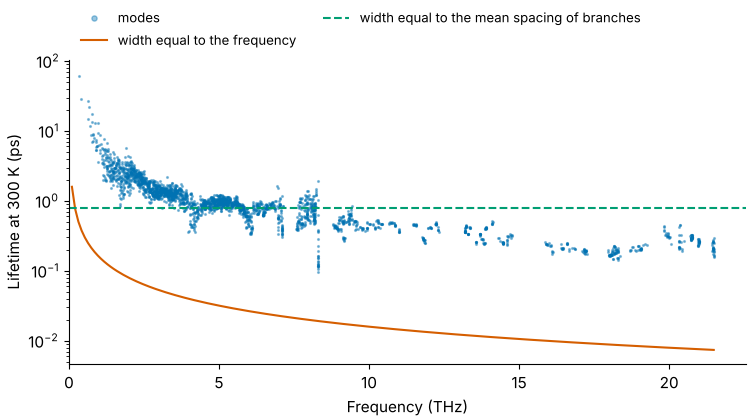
The lifetimes at 300 K of 2,500 modes of S10, picked at random from the mesh's distinct wave vectors. Modes below the dashed line overlap their neighbours, as do some above it where branches crowd. Below the solid line a mode would hardly oscillate, and none of those drawn lies there. The short lifetimes in flat branches from 8.3 THz up are probably artefacts of the rule for isotopes, which fails there.

#### The conductivity

Conductivities are in W/(m K). x, y and z are the Cartesian axes in which the conventional cell's unit vectors are a = (1.000, 0.000, 0.000), b = (0.239, 0.971, 0.000), c = (0.026, 0.163, 0.986).

| T (K) | xx | yy | zz | yz | xz | xy | Mean as particles | Mean between branches | Mean in total | Width ÷ frequency, capped at 100%, mean by heat capacity |
| --- | --- | --- | --- | --- | --- | --- | --- | --- | --- | --- |
| 50 | 4.839 | 3.724 | 3.205 | −0.087 | −0.095 | 0.202 | 3.871 | 0.052 | 3.923 | 0.5% |
| 100 | 1.979 | 1.488 | 1.635 | 0.021 | −0.026 | 0.069 | 1.533 | 0.168 | 1.701 | 1.1% |
| 150 | 1.357 | 1.018 | 1.413 | 0.062 | −0.010 | 0.044 | 1.007 | 0.255 | 1.263 | 1.7% |
| 200 | 1.088 | 0.820 | 1.340 | 0.083 | −0.003 | 0.034 | 0.766 | 0.316 | 1.083 | 2.3% |
| 300 | 0.843 | 0.645 | 1.237 | 0.097 | 0.004 | 0.025 | 0.523 | 0.385 | 0.908 | 3.5% |
| 400 | 0.729 | 0.566 | 1.149 | 0.097 | 0.007 | 0.020 | 0.397 | 0.417 | 0.815 | 4.7% |
| 500 | 0.664 | 0.522 | 1.078 | 0.093 | 0.008 | 0.017 | 0.320 | 0.435 | 0.755 | 5.9% |
| 600 | 0.623 | 0.495 | 1.022 | 0.089 | 0.009 | 0.014 | 0.268 | 0.445 | 0.713 | 7.1% |
| 750 | 0.584 | 0.471 | 0.957 | 0.084 | 0.009 | 0.012 | 0.215 | 0.456 | 0.671 | 8.9% |
| 900 | 0.560 | 0.457 | 0.909 | 0.079 | 0.010 | 0.010 | 0.180 | 0.462 | 0.642 | 10.7% |

At 300 K the principal values are 0.627, 0.845 and 1.25, and the terms between branches give 42% of the mean. From 300 to 600 K the mean goes as T to the power −0.35, where particles with a classical heat capacity would give −1. The value at 50 K hangs on few modes, and is the least sure.

With the heat capacity C, the mean conductivity gives the diffusivity κ/C, which sets how fast a change of temperature spreads, and the effusivity √(κC), which sets how much heat a surface takes up.

| T (K) | κ (W/(m K)) | C (MJ/(m³ K)) | Diffusivity (mm²/s) | Effusivity (W √s/(m² K)) |
| --- | --- | --- | --- | --- |
| 100 | 1.70 | 1.22 | 1.39 | 1440 |
| 300 | 0.908 | 1.92 | 0.472 | 1320 |
| 600 | 0.713 | 2.10 | 0.340 | 1220 |

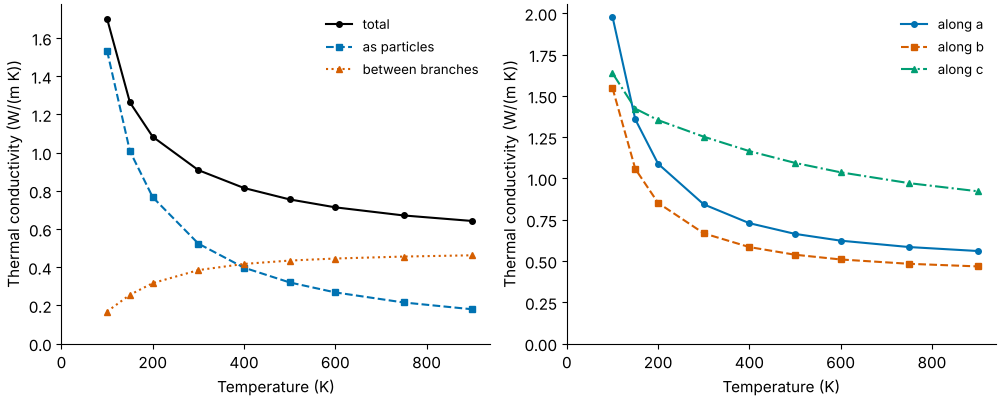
The lattice's thermal conductivity of S10, from the first run (on a mesh, with Lorentzian lines), as the mean over directions with its two parts (left), and in total along the conventional cell's axes (right).

#### Which phonons carry it

| Frequency (THz) | Particle conductivity at 300 K (mW/(m K)) |
| --- | --- |
| 0.00 to 1.07 | 264.7 |
| 1.07 to 2.15 | 128.5 |
| 2.15 to 3.22 | 27.6 |
| 3.22 to 4.30 | 13.4 |
| 4.30 to 5.37 | 8.1 |
| 5.37 to 6.45 | 7.3 |
| 6.45 to 7.52 | 4.5 |
| 7.52 to 8.60 | 2.6 |
| 8.60 to 9.67 | 3.7 |
| 9.67 to 10.75 | 4.6 |
| 10.75 to 11.82 | 26.7 |
| 11.82 to 12.90 | 17.2 |
| 12.90 to 13.97 | 1.6 |
| 13.97 to 15.04 | 0.4 |
| 15.04 to 16.12 | 11.1 |
| 16.12 to 17.19 | 0.4 |
| 17.19 to 18.27 | 0.2 |
| 18.27 to 19.34 | 0.7 |
| 19.34 to 20.42 | 0.3 |
| 20.42 to 21.49 | 0.0 |

| Mean free path up to (nm) | Share of the particle conductivity |
| --- | --- |
| 0.12 | 0.2% |
| 0.24 | 1.5% |
| 0.48 | 5.9% |
| 0.96 | 13.6% |
| 1.9 | 30.0% |
| 3.9 | 36.6% |
| 7.7 | 47.2% |
| 15 | 57.7% |
| 31 | 77.0% |
| 62 | 93.6% |

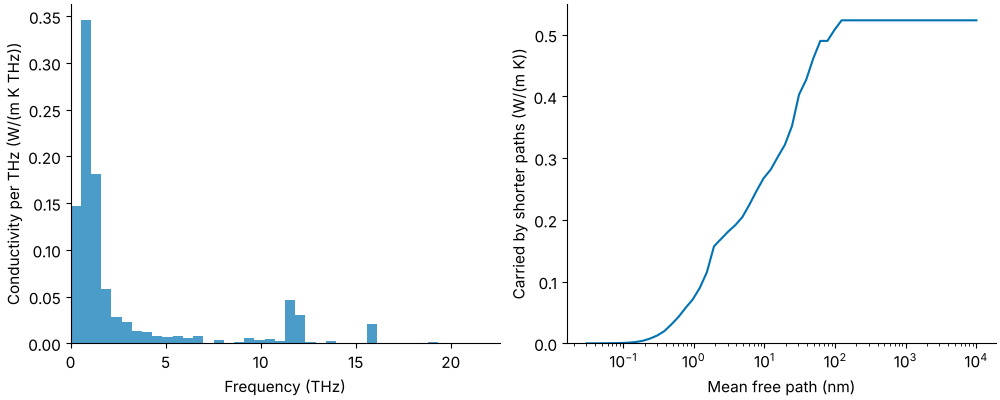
Which phonons of S10 carry the particle part of the conductivity at 300 K, by frequency (left) and accumulated over mean free path (right). Half of it comes from under 1.1 THz, and half from paths shorter than 9.5 nm.

Walls a distance L apart add a rate of about v/L to each mode. This is the mean conductivity with them, taking the terms between branches as unchanged, beside that of an isotopically pure crystal.

| T (K) | Large crystal | L = 10 nm | L = 30 nm | L = 100 nm | L = 1,000 nm | No isotopes |
| --- | --- | --- | --- | --- | --- | --- |
| 100 | 1.70 | 0.598 | 0.850 | 1.17 | 1.59 | 1.72 |
| 300 | 0.908 | 0.665 | 0.755 | 0.835 | 0.898 | 0.911 |
| 600 | 0.713 | 0.622 | 0.663 | 0.692 | 0.711 | 0.714 |

#### Convergence

At 300 K, as means over directions in W/(m K):

| Run | Wave vectors | Range of the constants (Å) | As particles | Between branches | Total |
| --- | --- | --- | --- | --- | --- |
| Main | 140 | 6.15 | 0.523 | 0.385 | 0.908 |
| Coarser mesh | 60 | 6.15 | 0.505 | 0.359 | 0.865 |
| Coarser mesh and shorter range | 60 | 5.05 | 0.512 | 0.357 | 0.869 |

The runs' differences give an error bar on the mean at 300 K. Where the finer mesh gives more, what a mesh misses is taken to go as its spacing.

| Source | Arithmetic | Change (W/(m K)) |
| --- | --- | --- |
| Mesh, carried on to an endless one | (0.908 − 0.865)/(∛(140/60) − 1) | 0.132 |
| Range of the constants | 0.869 − 0.865 | 0.004 |

The root of the sum of their squares is 0.132 W/(m K).

A finite mesh misses the longest sound waves, and relaxation times treat collisions that keep the crystal momentum as if they resisted the flow. Both tend to make the value too low, and leaving out four-phonon scattering and defects makes it too high.

### The polymorph's values

At 300 K the mean is 0.91 ± 0.13 W/(m K). That bar is the mean's alone, and covers the mesh and the range of the third-order constants, but those constants weren't tested against DFT for S10. It doesn't cover the harmonic supercell's size, four-phonon scattering, the shift of frequencies with temperature or defects, which may matter more.

At 300 K S10 conducts 0.843, 0.667 and 1.25 W/(m K) along its conventional axes a, b and c. Half of its particle part comes from mean free paths under 9.5 nm, and grains of 30 nm would bring the mean down to 0.755 W/(m K).

This is the lattice's part alone. If it is a metal, as in the DFT that relaxed it, the electrons carry heat too and scatter the phonons, and both are left out. The potential has no spins, so magnetic order, its heat capacity and its coupling to the lattice are left out. In S10 40% of the rms force at 600 K isn't harmonic, so its values at that temperature and above are rough. No separate long-range electric term is added to the phonons, so the splitting of longitudinal from transverse optical modes is missing at Γ and rough near it. The values are for a perfect crystal, and assume that the phase survives at each temperature.



## Powder patterns and thermal motion of polymorph S10

DFT here is VASP in r²SCAN+rVV10.

The phonons here are calculated in the learned interatomic potential that was used for the structure search.

A powder pattern is how a laboratory would recognise the phase. The lines' places follow from the cell by Bragg's law, λ = 2d sin θ, and their strengths from the structure factor F = Σ f·exp(−2π² g·U·g)·exp(2πi g·r), summed over the atoms. Here g is the reciprocal vector of length 1/d, r an atom's place, U its tensor of mean square displacements, and f its scattering strength. For X-rays f starts at the atomic number and falls with sin θ/λ, and for neutrons it's a fixed length, which doesn't grow with the atomic number. Both come from standard tables for neutral, natural atoms. The wavelength is set to λ = 1.5406 Å (copper Kα₁) throughout.

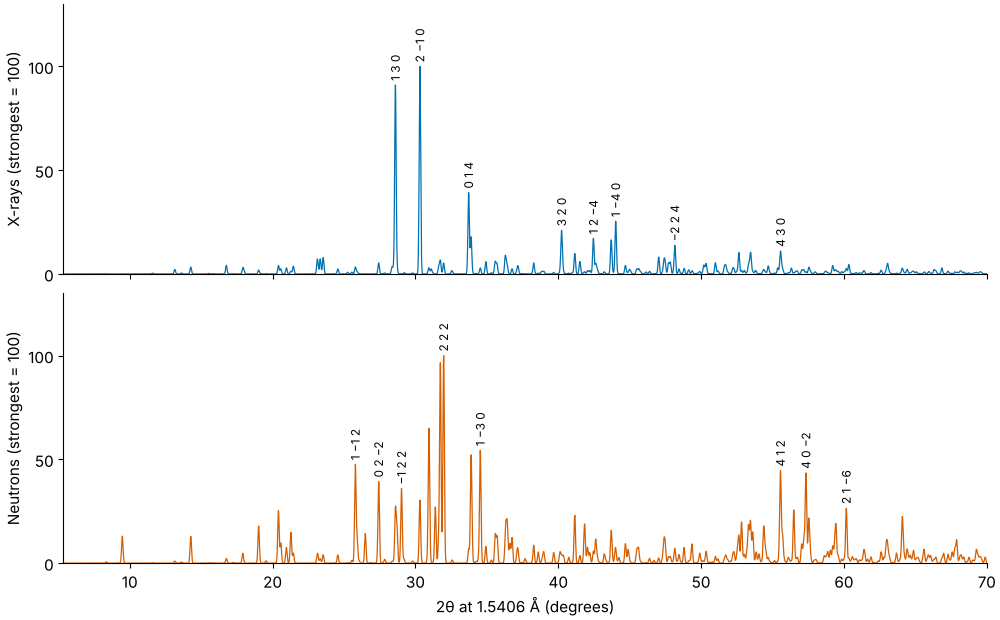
The calculated powder pattern of S10, for X-rays (top) and neutrons (bottom). Lines are given a full width of 0.12°, and some strong peaks are labelled, in the conventional cell of S10, by the reflection that adds the most at their top.

### Polymorph S10

DFT's static cell, in P1, has a = 6.898, b = 9.690 and c = 10.679 Å, with α = 80.4°, β = 88.2° and γ = 76.0°. The thermal strain comes from the learned potential's phonons in twelve strained cells. To first order it is the elastic compliance times Σ E·γ/V, where E is a mode's energy with its zero-point part, γ its Grüneisen tensor and V the volume. At 300 K that gives 0.43%, 0.39% and 0.31% along a, b and c. The cell then has a = 6.928, b = 9.728 and c = 10.711 Å, with α = 80.7°, β = 88.2° and γ = 76.1°, which is 1.3% larger in volume. The fractional coordinates are left as DFT's.

#### Thermal motion

An atom of mass m has U = Σ E·e·e*/(m·ω²), averaged over the mesh's wave vectors and summed over the branches, where E is a mode's energy with its zero-point part and e the atom's part of its eigenvector. These come from the learned potential's harmonic phonons, on a mesh of 10×8×6. A finite mesh misses a little of the longest waves' motion. At 300 K the distinct sites have the following, in Å², with B = 8π²U for the mean.

| Element and Wyckoff letter | x | y | z | Least U | Middle | Greatest | Mean U | B |
| --- | --- | --- | --- | --- | --- | --- | --- | --- |
| O a | 0.5810 | 0.6869 | 0.0246 | 0.0069 | 0.0079 | 0.0160 | 0.0103 | 0.81 |
| O a | 0.5369 | 0.4536 | 0.4890 | 0.0066 | 0.0077 | 0.0188 | 0.0110 | 0.87 |
| O a | 0.7260 | 0.4829 | 0.2336 | 0.0071 | 0.0075 | 0.0158 | 0.0101 | 0.80 |
| O a | 0.3933 | 0.6444 | 0.2744 | 0.0069 | 0.0079 | 0.0136 | 0.0094 | 0.74 |
| O a | 0.5864 | 0.6893 | 0.5190 | 0.0066 | 0.0077 | 0.0183 | 0.0109 | 0.86 |
| O a | 0.5492 | 0.4469 | 0.9863 | 0.0069 | 0.0080 | 0.0163 | 0.0104 | 0.82 |
| O a | 0.7346 | 0.4975 | 0.7336 | 0.0071 | 0.0074 | 0.0136 | 0.0094 | 0.74 |
| O a | 0.4047 | 0.6559 | 0.7806 | 0.0071 | 0.0074 | 0.0169 | 0.0104 | 0.82 |
| Ti a | 0.4978 | 0.5412 | 0.1348 | 0.0064 | 0.0072 | 0.0100 | 0.0079 | 0.62 |
| Ti a | 0.6273 | 0.5884 | 0.3730 | 0.0060 | 0.0076 | 0.0107 | 0.0081 | 0.64 |
| Ti a | 0.5005 | 0.5521 | 0.6362 | 0.0060 | 0.0073 | 0.0096 | 0.0076 | 0.60 |
| Ti a | 0.6322 | 0.5918 | 0.8774 | 0.0063 | 0.0071 | 0.0101 | 0.0079 | 0.62 |
| Mn a | 0.6887 | 0.8627 | 0.0304 | 0.0099 | 0.0113 | 0.0181 | 0.0131 | 1.03 |
| Mn a | 0.1157 | 0.7020 | 0.3470 | 0.0086 | 0.0154 | 0.0243 | 0.0161 | 1.27 |
| Mn a | 0.0133 | 0.3770 | 0.2262 | 0.0091 | 0.0111 | 0.0170 | 0.0124 | 0.98 |
| Mn a | 0.4281 | 0.2761 | 0.4795 | 0.0095 | 0.0128 | 0.0173 | 0.0132 | 1.04 |
| Mn a | 0.6913 | 0.8656 | 0.5290 | 0.0092 | 0.0142 | 0.0185 | 0.0140 | 1.10 |
| Mn a | 0.1231 | 0.7620 | 0.8035 | 0.0081 | 0.0104 | 0.0168 | 0.0118 | 0.93 |
| Mn a | 0.0276 | 0.4357 | 0.6931 | 0.0082 | 0.0195 | 0.0244 | 0.0174 | 1.37 |
| Mn a | 0.4340 | 0.2721 | 0.9798 | 0.0095 | 0.0117 | 0.0187 | 0.0133 | 1.05 |
| Se a | 0.1028 | 0.6585 | 0.0441 | 0.0098 | 0.0121 | 0.0181 | 0.0133 | 1.05 |
| Se a | 0.8060 | 0.1063 | 0.0025 | 0.0121 | 0.0155 | 0.0172 | 0.0149 | 1.18 |
| Se a | 0.7562 | 0.8232 | 0.2788 | 0.0080 | 0.0091 | 0.0125 | 0.0099 | 0.78 |
| Se a | 0.3914 | 0.2970 | 0.2282 | 0.0084 | 0.0103 | 0.0136 | 0.0107 | 0.85 |
| Se a | 0.9049 | 0.1304 | 0.2929 | 0.0103 | 0.0131 | 0.0163 | 0.0132 | 1.04 |
| Se a | 0.3154 | 0.0242 | 0.0309 | 0.0122 | 0.0141 | 0.0157 | 0.0140 | 1.11 |
| Se a | 0.2367 | 0.9703 | 0.3297 | 0.0099 | 0.0145 | 0.0156 | 0.0133 | 1.05 |
| Se a | 0.0302 | 0.4523 | 0.4415 | 0.0085 | 0.0123 | 0.0181 | 0.0130 | 1.02 |
| Se a | 0.0976 | 0.6866 | 0.5907 | 0.0089 | 0.0135 | 0.0179 | 0.0134 | 1.06 |
| Se a | 0.8020 | 0.1099 | 0.5054 | 0.0117 | 0.0130 | 0.0151 | 0.0133 | 1.05 |
| Se a | 0.7467 | 0.8382 | 0.7862 | 0.0090 | 0.0105 | 0.0115 | 0.0103 | 0.81 |
| Se a | 0.3935 | 0.3092 | 0.7296 | 0.0076 | 0.0099 | 0.0120 | 0.0098 | 0.78 |
| Se a | 0.9178 | 0.1601 | 0.7945 | 0.0103 | 0.0156 | 0.0179 | 0.0146 | 1.15 |
| Se a | 0.3150 | 0.0239 | 0.5261 | 0.0117 | 0.0131 | 0.0149 | 0.0132 | 1.04 |
| Se a | 0.2468 | 0.9979 | 0.8213 | 0.0096 | 0.0129 | 0.0158 | 0.0128 | 1.01 |
| Se a | 0.0282 | 0.4552 | 0.9737 | 0.0098 | 0.0118 | 0.0177 | 0.0131 | 1.03 |

| T (K) | Mean U of O | Mean U of Ti | Mean U of Mn | Mean U of Se |
| --- | --- | --- | --- | --- |
| 0 | 0.0035 | 0.0018 | 0.0026 | 0.0021 |
| 100 | 0.0049 | 0.0032 | 0.0052 | 0.0046 |
| 200 | 0.0074 | 0.0055 | 0.0095 | 0.0086 |
| 300 | 0.0102 | 0.0079 | 0.0139 | 0.0127 |
| 400 | 0.0132 | 0.0103 | 0.0184 | 0.0168 |
| 600 | 0.0193 | 0.0153 | 0.0274 | 0.0251 |
| 900 | 0.0286 | 0.0229 | 0.0410 | 0.0376 |

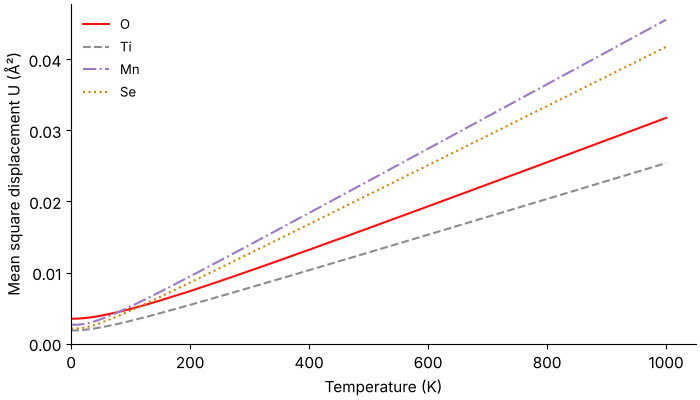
The harmonic mean square displacement along one direction in S10, averaged over directions and over each element's atoms. What remains at 0 K is zero-point motion.

#### The strongest X-ray line, worked through

For 2 −1 0, d = 2.9460 Å, so 2θ = 30.31° and sin θ/λ = 0.1697 per Å. Each element's sum is over its atoms in the calculated cell of 36, and holds their phases and thermal factors.

| Element | f (electrons) | Sum, real part | Imaginary part |
| --- | --- | --- | --- |
| O | 6.14 | −0.058 | 0.016 |
| Ti | 16.99 | −2.824 | −1.126 |
| Mn | 20.05 | −6.770 | −2.739 |
| Se | 28.27 | −12.532 | −5.945 |

Adding f times each sum gives |F| = 590.3 electrons. The line's strength is |F|² times the number of equivalent reflections, 2, times the Lorentz and polarisation factor (1 + cos²2θ)/(sin²θ·cos θ) = 26.4. Neutrons have the same form without the factor 1 + cos²2θ.

#### Lines

From 2θ = 3.1° to 70°, 257 distinct reflections reach 1% of the strongest for X-rays or for neutrons. These are the 150 strongest. Reflections that overlap are listed apart.

| h k l | d (Å) | 2θ (°) | Equivalents | X-ray F (electrons) | X-ray strength (strongest = 100) | Neutron F (fm) | Neutron strength (strongest = 100) |
| --- | --- | --- | --- | --- | --- | --- | --- |
| 0 1 0 | 9.3226 | 9.48 | 2 | 3.4 | 0.0 | 16.4 | 13.0 |
| 1 1 0 | 6.2012 | 14.27 | 2 | 50.8 | 3.5 | 24.6 | 12.9 |
| 0 0 2 | 5.2851 | 16.76 | 2 | 66.7 | 4.4 | 12.1 | 2.3 |
| 0 1 2 | 4.9471 | 17.92 | 2 | 58.9 | 3.0 | 18.6 | 4.7 |
| 0 2 0 | 4.6613 | 19.02 | 2 | 51.5 | 2.0 | 38.3 | 17.9 |
| 1 2 0 | 4.3477 | 20.41 | 2 | 81.5 | 4.4 | 48.8 | 25.3 |
| 0 1 −2 | 4.3132 | 20.58 | 2 | 61.1 | 2.4 | 29.9 | 9.3 |
| 1 1 2 | 4.2325 | 20.97 | 2 | 68.0 | 2.9 | 24.6 | 6.1 |
| 1 0 −2 | 4.1719 | 21.28 | 2 | 48.2 | 1.4 | 38.9 | 14.8 |
| 1 0 2 | 4.1387 | 21.45 | 2 | 81.9 | 4.0 | 22.3 | 4.8 |
| 1 1 −2 | 3.8408 | 23.14 | 2 | 122.9 | 7.7 | 22.1 | 4.1 |
| 0 2 2 | 3.8088 | 23.34 | 2 | 124.5 | 7.7 | 16.0 | 2.1 |
| −1 1 2 | 3.7760 | 23.54 | 2 | 131.5 | 8.5 | 22.5 | 4.1 |
| 1 2 2 | 3.6209 | 24.57 | 2 | 76.0 | 2.6 | 23.0 | 3.9 |
| 1 −1 2 | 3.4513 | 25.79 | 2 | 93.5 | 3.5 | 83.3 | 46.9 |
| 2 1 0 | 3.4352 | 25.92 | 2 | 51.8 | 1.1 | 40.7 | 11.1 |
| 2 0 0 | 3.3620 | 26.49 | 2 | 16.1 | 0.1 | 47.1 | 14.3 |
| 0 2 −2 | 3.2493 | 27.43 | 2 | 126.4 | 5.7 | 80.9 | 39.3 |
| 1 2 −2 | 3.1445 | 28.36 | 2 | 100.3 | 3.3 | 12.2 | 0.8 |
| 1 3 0 | 3.1187 | 28.60 | 2 | 544.9 | 96.5 | 66.2 | 24.3 |
| 0 3 0 | 3.1075 | 28.70 | 2 | 65.2 | 1.4 | 53.4 | 15.7 |
| −1 2 2 | 3.0740 | 29.02 | 2 | 19.8 | 0.1 | 81.6 | 35.9 |
| 2 1 2 | 2.9486 | 30.29 | 2 | 163.8 | 7.7 | 26.1 | 3.4 |
| 2 −1 0 | 2.9460 | 30.31 | 2 | 590.3 | 100.0 | 73.2 | 26.7 |
| 1 3 2 | 2.8899 | 30.92 | 2 | 74.1 | 1.5 | 60.3 | 17.4 |
| 0 3 2 | 2.8866 | 30.95 | 2 | 81.8 | 1.8 | 102.8 | 50.5 |
| 2 0 −2 | 2.8473 | 31.39 | 2 | 7.0 | 0.0 | 76.2 | 27.1 |
| 2 0 2 | 2.8262 | 31.63 | 2 | 118.9 | 3.7 | 49.3 | 11.1 |
| 2 1 −2 | 2.8165 | 31.74 | 2 | 162.3 | 6.8 | 144.8 | 95.6 |
| 2 2 2 | 2.7967 | 31.98 | 2 | 146.6 | 5.5 | 149.1 | 100.0 |
| 0 1 4 | 2.6555 | 33.73 | 2 | 428.2 | 41.8 | 40.7 | 6.7 |
| 0 0 4 | 2.6426 | 33.90 | 2 | 289.1 | 18.8 | 109.2 | 48.1 |
| −2 1 2 | 2.6385 | 33.95 | 2 | 21.6 | 0.1 | 40.2 | 6.5 |
| 1 −3 0 | 2.5947 | 34.54 | 2 | 119.8 | 3.1 | 117.9 | 54.2 |
| 2 2 −2 | 2.5667 | 34.93 | 2 | 171.4 | 6.2 | 45.3 | 7.8 |
| 1 1 4 | 2.5219 | 35.57 | 2 | 124.1 | 3.1 | 34.5 | 4.4 |
| 1 3 −2 | 2.5198 | 35.60 | 2 | 125.2 | 3.2 | 50.2 | 9.3 |
| 2 −1 2 | 2.5127 | 35.71 | 2 | 158.5 | 5.1 | 46.6 | 8.0 |
| 0 3 −2 | 2.5103 | 35.74 | 2 | 20.9 | 0.1 | 38.0 | 5.3 |
| 0 2 4 | 2.4735 | 36.29 | 2 | 200.3 | 7.8 | 35.3 | 4.4 |
| 2 3 2 | 2.4716 | 36.32 | 2 | 91.5 | 1.6 | 60.1 | 12.8 |
| 1 0 −4 | 2.4664 | 36.40 | 2 | 100.0 | 1.9 | 37.4 | 5.0 |
| −1 3 2 | 2.4653 | 36.41 | 2 | 88.7 | 1.5 | 52.8 | 9.8 |
| 2 −2 0 | 2.4620 | 36.47 | 2 | 60.9 | 0.7 | 44.0 | 6.8 |
| 1 0 4 | 2.4526 | 36.61 | 2 | 8.1 | 0.0 | 50.9 | 9.1 |
| 0 1 −4 | 2.4427 | 36.76 | 2 | 106.0 | 2.1 | 57.4 | 11.5 |
| −1 1 4 | 2.4209 | 37.11 | 2 | 74.5 | 1.0 | 30.7 | 3.2 |
| 1 2 4 | 2.4165 | 37.18 | 2 | 143.1 | 3.8 | 41.0 | 5.7 |
| 1 1 −4 | 2.3494 | 38.28 | 2 | 180.7 | 5.6 | 51.5 | 8.6 |
| 0 4 0 | 2.3306 | 38.60 | 2 | 37.4 | 0.2 | 38.8 | 4.8 |
| 3 1 0 | 2.3081 | 38.99 | 2 | 86.6 | 1.2 | 38.7 | 4.7 |
| 0 4 2 | 2.2697 | 39.68 | 2 | 64.4 | 0.7 | 39.9 | 4.8 |
| 1 −1 4 | 2.2458 | 40.12 | 2 | 70.4 | 0.8 | 41.2 | 5.0 |
| 3 0 0 | 2.2413 | 40.20 | 2 | 164.7 | 4.2 | 15.1 | 0.7 |
| 3 2 0 | 2.2396 | 40.24 | 2 | 339.4 | 17.8 | 23.1 | 1.6 |
| 2 3 −2 | 2.2331 | 40.36 | 2 | 82.5 | 1.0 | 34.4 | 3.5 |
| 0 3 4 | 2.1922 | 41.14 | 2 | 137.6 | 2.8 | 61.1 | 10.6 |
| 1 3 4 | 2.1913 | 41.16 | 2 | 227.2 | 7.6 | 66.4 | 12.5 |
| 2 4 0 | 2.1738 | 41.51 | 2 | 194.8 | 5.5 | 35.0 | 3.4 |
| 2 −2 2 | 2.1587 | 41.81 | 2 | 62.1 | 0.5 | 47.2 | 6.2 |
| 0 2 −4 | 2.1566 | 41.85 | 2 | 67.2 | 0.6 | 71.4 | 14.0 |
| 2 1 4 | 2.1472 | 42.05 | 2 | 109.6 | 1.7 | 52.8 | 7.6 |
| 3 1 2 | 2.1395 | 42.20 | 2 | 68.5 | 0.7 | 40.8 | 4.5 |
| 1 2 −4 | 2.1273 | 42.46 | 2 | 365.4 | 18.3 | 46.3 | 5.8 |
| 2 4 2 | 2.1197 | 42.62 | 2 | 189.3 | 4.9 | 64.7 | 11.2 |
| 3 1 −2 | 2.0916 | 43.22 | 2 | 91.8 | 1.1 | 41.2 | 4.4 |
| 3 −1 0 | 2.0698 | 43.70 | 2 | 149.1 | 2.9 | 53.1 | 7.2 |
| 2 0 4 | 2.0693 | 43.71 | 2 | 324.3 | 13.5 | 39.7 | 4.0 |
| 3 0 2 | 2.0574 | 43.98 | 2 | 60.2 | 0.5 | 39.9 | 4.0 |
| 1 −4 0 | 2.0554 | 44.02 | 2 | 435.2 | 24.0 | 24.6 | 1.5 |
| −2 1 4 | 2.0258 | 44.70 | 2 | 189.1 | 4.4 | 61.5 | 9.3 |
| 0 4 −2 | 2.0175 | 44.89 | 2 | 48.8 | 0.3 | 48.5 | 5.7 |
| −1 3 4 | 1.9915 | 45.51 | 2 | 50.1 | 0.3 | 48.4 | 5.6 |
| 1 −2 4 | 1.9869 | 45.62 | 2 | 138.8 | 2.2 | 50.3 | 6.0 |
| 1 4 4 | 1.9306 | 47.03 | 2 | 283.1 | 8.7 | 33.6 | 2.5 |
| 2 4 −2 | 1.9164 | 47.40 | 2 | 242.2 | 6.3 | 63.8 | 9.0 |
| 2 −1 4 | 1.9133 | 47.48 | 2 | 216.5 | 5.0 | 60.5 | 8.1 |
| 1 5 2 | 1.9045 | 47.72 | 2 | 221.2 | 5.2 | 35.3 | 2.7 |
| 3 −1 2 | 1.8998 | 47.84 | 2 | 234.3 | 5.8 | 35.6 | 2.8 |
| −2 2 4 | 1.8880 | 48.16 | 2 | 375.4 | 14.5 | 55.1 | 6.6 |
| 1 3 −4 | 1.8772 | 48.45 | 2 | 156.6 | 2.5 | 43.9 | 4.1 |
| 0 5 0 | 1.8645 | 48.80 | 2 | 105.7 | 1.1 | 58.3 | 7.2 |
| 2 −3 2 | 1.8449 | 49.36 | 2 | 109.2 | 1.2 | 63.7 | 8.4 |
| 2 5 0 | 1.8260 | 49.90 | 2 | 114.3 | 1.2 | 48.6 | 4.8 |
| 3 4 2 | 1.8163 | 50.19 | 2 | 200.1 | 3.8 | 12.5 | 0.3 |
| 2 4 4 | 1.8104 | 50.36 | 2 | 205.0 | 3.9 | 49.5 | 4.9 |
| −3 2 2 | 1.7893 | 51.00 | 2 | 248.5 | 5.6 | 38.3 | 2.9 |
| 3 2 4 | 1.7690 | 51.63 | 2 | 192.1 | 3.2 | 31.0 | 1.8 |
| 3 1 4 | 1.7656 | 51.74 | 2 | 201.2 | 3.5 | 40.6 | 3.2 |
| 2 3 −4 | 1.7505 | 52.21 | 2 | 177.0 | 2.7 | 42.6 | 3.4 |
| −1 4 4 | 1.7477 | 52.30 | 2 | 156.2 | 2.1 | 49.6 | 4.6 |
| 1 1 6 | 1.7401 | 52.55 | 2 | 38.4 | 0.1 | 50.5 | 4.8 |
| 1 −3 4 | 1.7373 | 52.64 | 2 | 361.6 | 11.0 | 81.8 | 12.5 |
| 2 −4 0 | 1.7315 | 52.83 | 2 | 136.2 | 1.6 | 102.2 | 19.3 |
| 1 2 6 | 1.7205 | 53.19 | 2 | 79.9 | 0.5 | 50.2 | 4.6 |
| 4 2 0 | 1.7176 | 53.29 | 2 | 105.2 | 0.9 | 42.7 | 3.3 |
| 1 5 −2 | 1.7169 | 53.32 | 2 | 137.7 | 1.6 | 84.1 | 12.9 |
| −2 3 4 | 1.7139 | 53.41 | 2 | 180.2 | 2.6 | 41.1 | 3.1 |
| 3 −2 2 | 1.7127 | 53.45 | 2 | 114.3 | 1.1 | 84.3 | 12.9 |
| 3 1 −4 | 1.7124 | 53.47 | 2 | 267.7 | 5.8 | 43.9 | 3.5 |
| −2 4 2 | 1.7084 | 53.60 | 2 | 27.1 | 0.1 | 51.1 | 4.7 |
| −1 1 6 | 1.7082 | 53.61 | 2 | 63.0 | 0.3 | 57.1 | 5.9 |
| 1 0 −6 | 1.7076 | 53.63 | 2 | 73.7 | 0.4 | 46.7 | 3.9 |
| 1 0 6 | 1.7008 | 53.86 | 2 | 73.5 | 0.4 | 51.8 | 4.8 |
| 1 −5 0 | 1.6955 | 54.04 | 2 | 38.8 | 0.1 | 49.4 | 4.4 |
| 3 4 −2 | 1.6857 | 54.38 | 2 | 146.2 | 1.7 | 97.4 | 16.7 |
| 0 1 −6 | 1.6830 | 54.48 | 2 | 93.4 | 0.7 | 52.6 | 4.9 |
| 4 0 0 | 1.6810 | 54.55 | 2 | 47.3 | 0.2 | 44.6 | 3.5 |
| 0 5 −2 | 1.6767 | 54.70 | 2 | 216.9 | 3.6 | 38.6 | 2.6 |
| 4 2 2 | 1.6581 | 55.36 | 2 | 204.5 | 3.1 | 21.2 | 0.8 |
| −1 2 6 | 1.6540 | 55.51 | 2 | 90.1 | 0.6 | 76.7 | 10.1 |
| 4 3 0 | 1.6529 | 55.55 | 2 | 280.5 | 5.9 | 74.9 | 9.6 |
| 4 1 2 | 1.6527 | 55.56 | 2 | 114.0 | 1.0 | 102.5 | 17.9 |
| 0 5 4 | 1.6521 | 55.58 | 2 | 183.4 | 2.5 | 55.8 | 5.3 |
| 0 3 6 | 1.6490 | 55.70 | 2 | 186.3 | 2.6 | 81.6 | 11.3 |
| 3 5 2 | 1.6278 | 56.49 | 2 | 87.1 | 0.5 | 124.0 | 25.6 |
| 1 −1 6 | 1.6134 | 57.04 | 2 | 91.8 | 0.6 | 61.9 | 6.3 |
| 4 2 −2 | 1.6100 | 57.17 | 2 | 170.0 | 2.0 | 47.2 | 3.6 |
| −3 3 2 | 1.6090 | 57.21 | 2 | 15.7 | 0.0 | 70.8 | 8.2 |
| 4 0 −2 | 1.6057 | 57.33 | 2 | 126.5 | 1.1 | 150.9 | 37.0 |
| 1 6 2 | 1.6050 | 57.36 | 2 | 26.6 | 0.0 | 65.9 | 7.0 |
| 2 2 6 | 1.6006 | 57.53 | 2 | 217.4 | 3.3 | 109.5 | 19.4 |
| 4 0 2 | 1.5981 | 57.63 | 2 | 128.6 | 1.1 | 53.9 | 4.7 |
| 0 2 −6 | 1.5677 | 58.86 | 2 | 88.9 | 0.5 | 56.7 | 5.0 |
| 2 6 2 | 1.5631 | 59.05 | 2 | 36.6 | 0.1 | 60.7 | 5.7 |
| 0 6 2 | 1.5592 | 59.21 | 2 | 175.0 | 2.0 | 60.1 | 5.6 |
| 3 3 −4 | 1.5558 | 59.36 | 2 | 17.4 | 0.0 | 56.9 | 5.0 |
| 0 6 0 | 1.5538 | 59.44 | 2 | 137.0 | 1.2 | 104.0 | 16.6 |
| −2 4 4 | 1.5370 | 60.16 | 2 | 121.3 | 0.9 | 70.0 | 7.4 |
| −4 1 2 | 1.5369 | 60.16 | 2 | 43.0 | 0.1 | 47.0 | 3.3 |
| 2 1 −6 | 1.5366 | 60.17 | 2 | 165.4 | 1.7 | 100.4 | 15.2 |
| −1 5 4 | 1.5327 | 60.34 | 2 | 275.1 | 4.7 | 39.1 | 2.3 |
| 3 5 −2 | 1.5092 | 61.38 | 2 | 116.5 | 0.8 | 54.6 | 4.4 |
| 4 −1 2 | 1.5076 | 61.45 | 2 | 95.6 | 0.5 | 48.6 | 3.5 |
| −2 5 2 | 1.4826 | 62.61 | 2 | 175.5 | 1.8 | 57.6 | 4.7 |
| 2 −1 6 | 1.4752 | 62.96 | 2 | 130.4 | 1.0 | 54.7 | 4.2 |
| 4 2 4 | 1.4743 | 63.00 | 2 | 74.8 | 0.3 | 55.4 | 4.3 |
| 4 −2 0 | 1.4730 | 63.06 | 2 | 292.3 | 4.8 | 66.2 | 6.2 |
| 4 1 4 | 1.4603 | 63.67 | 2 | 89.6 | 0.4 | 58.1 | 4.7 |
| 4 3 4 | 1.4521 | 64.07 | 2 | 189.9 | 2.0 | 90.5 | 11.3 |
| 3 −4 0 | 1.4516 | 64.10 | 2 | 58.2 | 0.2 | 82.8 | 9.4 |
| 2 6 4 | 1.4450 | 64.43 | 2 | 145.7 | 1.1 | 51.4 | 3.6 |
| 2 6 −2 | 1.4362 | 64.87 | 2 | 136.5 | 1.0 | 64.3 | 5.6 |
| 4 5 2 | 1.4220 | 65.60 | 2 | 46.1 | 0.1 | 61.3 | 5.0 |
| 0 5 6 | 1.3960 | 66.98 | 2 | 33.4 | 0.1 | 59.1 | 4.5 |
| 3 0 −6 | 1.3906 | 67.27 | 2 | 165.1 | 1.3 | 51.4 | 3.4 |
| 2 −5 2 | 1.3850 | 67.58 | 2 | 68.1 | 0.2 | 62.2 | 4.9 |
| 2 3 −6 | 1.3818 | 67.76 | 2 | 114.3 | 0.6 | 60.5 | 4.6 |
| 3 0 6 | 1.3796 | 67.89 | 2 | 60.7 | 0.2 | 85.6 | 9.3 |
| 4 3 −4 | 1.3556 | 69.26 | 2 | 113.5 | 0.6 | 64.6 | 5.2 |

### Limits

As a test, six supercells were drawn from the harmonic phonons' own distribution of displacements, with zero-point motion. This is the rms force that the harmonic constants miss in them, as a share of the whole, at the first of 100, 300 and 600 K where it passes 40%. The test's supercell is smaller than the phonons', and has harmonic constants of its own. A large share need not shift an element's mean frequency much.

| T (K) | All atoms of S10 | O | Ti | Mn | Se |
| --- | --- | --- | --- | --- | --- |
| 600 | 40% | 34% | 36% | 51% | 43% |

Texture, absorption, anomalous scattering and diffuse scattering are left out. The neutron pattern is the nuclei's alone, with no magnetic lines. In S10 40% of the rms force at 600 K isn't harmonic, so its values at that temperature and above are rough. No separate long-range electric term is added to the phonons, so the splitting of longitudinal from transverse optical modes is missing at Γ and rough near it. Fluorescence from Mn would raise the background at this wavelength (copper Kα₁).

## Local structure and the atoms' vibrations of polymorph S10

The phonons here are calculated in the learned interatomic potential that was used for the structure search.

Total scattering and X-ray absorption fine structure see distances between atoms, blurred by vibration. Neighbours tend to move together, so the blur is less than their separate motions would give. For two atoms joined by the unit vector d, the mean square relative displacement is σ² = d·U₁·d + d·U₂·d − 2⟨(d·u₁)(d·u₂)⟩, where U is an atom's own mean square displacement and the last term is summed over all the phonons with their phases.

### Polymorph S10

The phonons are the learned potential's, from a supercell of 2160 atoms and a mesh of 10×8×6 wave vectors. Distances are those of its static structure, with no thermal expansion.

#### Near contacts

Each row is a set of contacts that symmetry makes equal, in the first shell of its two elements. Two elements are listed if their shortest distance is within 1.25 times the larger of their nearest-neighbour distances. A shell ends at the widest gap in their distances that begins within 1.35 times the shortest. σ² is in Å². The last column is the share of the two atoms' separate motion at 300 K that their moving together removes.

| Pair | Length (Å) | In the primitive cell | σ² at 20 K | σ² at 100 K | σ² at 200 K | σ² at 300 K | σ² at 450 K | σ² at 600 K | Correlation |
| --- | --- | --- | --- | --- | --- | --- | --- | --- | --- |
| Ti–O | 1.831 | 1 | 0.0025 | 0.0026 | 0.0028 | 0.0033 | 0.0041 | 0.0051 | 78% |
| Ti–O | 1.833 | 1 | 0.0024 | 0.0025 | 0.0028 | 0.0032 | 0.0040 | 0.0050 | 78% |
| Ti–O | 1.844 | 1 | 0.0025 | 0.0026 | 0.0029 | 0.0034 | 0.0043 | 0.0053 | 78% |
| Ti–O | 1.847 | 1 | 0.0026 | 0.0027 | 0.0031 | 0.0036 | 0.0046 | 0.0058 | 78% |
| Ti–O | 1.855 | 1 | 0.0027 | 0.0028 | 0.0031 | 0.0037 | 0.0047 | 0.0059 | 76% |
| Ti–O | 1.856 | 1 | 0.0026 | 0.0027 | 0.0030 | 0.0035 | 0.0044 | 0.0055 | 77% |
| Ti–O | 1.870 | 1 | 0.0028 | 0.0029 | 0.0033 | 0.0039 | 0.0050 | 0.0063 | 76% |
| Ti–O | 1.872 | 1 | 0.0028 | 0.0030 | 0.0034 | 0.0041 | 0.0054 | 0.0068 | 76% |
| Ti–O | 1.917 | 1 | 0.0030 | 0.0032 | 0.0037 | 0.0045 | 0.0059 | 0.0074 | 68% |
| Ti–O | 1.939 | 1 | 0.0032 | 0.0034 | 0.0040 | 0.0050 | 0.0067 | 0.0085 | 64% |
| Ti–O | 1.943 | 1 | 0.0031 | 0.0033 | 0.0038 | 0.0047 | 0.0062 | 0.0079 | 64% |
| Ti–O | 1.947 | 1 | 0.0032 | 0.0034 | 0.0041 | 0.0051 | 0.0068 | 0.0087 | 64% |
| Ti–O | 1.949 | 1 | 0.0032 | 0.0034 | 0.0040 | 0.0049 | 0.0066 | 0.0083 | 63% |
| Ti–O | 1.952 | 1 | 0.0032 | 0.0034 | 0.0040 | 0.0050 | 0.0066 | 0.0084 | 65% |
| Ti–O | 1.958 | 1 | 0.0032 | 0.0034 | 0.0039 | 0.0048 | 0.0064 | 0.0081 | 65% |
| Ti–O | 1.979 | 1 | 0.0034 | 0.0036 | 0.0043 | 0.0053 | 0.0071 | 0.0090 | 63% |
| Mn–O | 1.990 | 1 | 0.0030 | 0.0033 | 0.0040 | 0.0051 | 0.0068 | 0.0087 | 68% |
| Mn–O | 2.024 | 1 | 0.0032 | 0.0036 | 0.0047 | 0.0060 | 0.0082 | 0.0106 | 65% |
| Mn–O | 2.032 | 1 | 0.0030 | 0.0032 | 0.0038 | 0.0047 | 0.0063 | 0.0080 | 70% |
| Mn–O | 2.037 | 1 | 0.0030 | 0.0032 | 0.0038 | 0.0047 | 0.0063 | 0.0080 | 71% |
| Mn–O | 2.067 | 1 | 0.0032 | 0.0035 | 0.0044 | 0.0056 | 0.0076 | 0.0098 | 67% |
| Mn–O | 2.079 | 1 | 0.0034 | 0.0037 | 0.0048 | 0.0061 | 0.0084 | 0.0108 | 66% |
| Mn–O | 2.082 | 1 | 0.0033 | 0.0037 | 0.0047 | 0.0061 | 0.0083 | 0.0107 | 66% |
| Mn–O | 2.092 | 1 | 0.0034 | 0.0038 | 0.0049 | 0.0063 | 0.0086 | 0.0111 | 64% |
| Se–O | 2.910 | 1 | 0.0037 | 0.0045 | 0.0064 | 0.0086 | 0.0122 | 0.0159 | 49% |
| Se–O | 2.967 | 1 | 0.0035 | 0.0040 | 0.0054 | 0.0071 | 0.0100 | 0.0129 | 52% |
| Se–O | 3.007 | 1 | 0.0036 | 0.0041 | 0.0056 | 0.0074 | 0.0103 | 0.0134 | 51% |
| Se–O | 3.018 | 1 | 0.0038 | 0.0047 | 0.0067 | 0.0091 | 0.0129 | 0.0169 | 45% |
| Se–O | 3.031 | 1 | 0.0036 | 0.0043 | 0.0059 | 0.0079 | 0.0111 | 0.0145 | 51% |
| Se–O | 3.067 | 1 | 0.0037 | 0.0044 | 0.0062 | 0.0082 | 0.0116 | 0.0151 | 50% |
| Ti–Se | 2.654 | 1 | 0.0027 | 0.0032 | 0.0049 | 0.0068 | 0.0098 | 0.0129 | 60% |
| Ti–Se | 2.668 | 1 | 0.0027 | 0.0033 | 0.0051 | 0.0071 | 0.0103 | 0.0135 | 59% |
| Ti–Se | 2.669 | 1 | 0.0029 | 0.0036 | 0.0056 | 0.0078 | 0.0114 | 0.0150 | 58% |
| Ti–Se | 2.718 | 1 | 0.0031 | 0.0040 | 0.0063 | 0.0090 | 0.0131 | 0.0173 | 54% |
| Ti–Se | 2.785 | 1 | 0.0038 | 0.0056 | 0.0095 | 0.0137 | 0.0202 | 0.0268 | 35% |
| Ti–Se | 2.808 | 1 | 0.0032 | 0.0044 | 0.0071 | 0.0101 | 0.0148 | 0.0195 | 43% |
| Ti–Se | 2.811 | 1 | 0.0040 | 0.0062 | 0.0107 | 0.0155 | 0.0229 | 0.0304 | 27% |
| Ti–Se | 2.818 | 1 | 0.0033 | 0.0045 | 0.0074 | 0.0106 | 0.0155 | 0.0205 | 42% |
| Mn–Se | 2.499 | 1 | 0.0024 | 0.0029 | 0.0042 | 0.0059 | 0.0085 | 0.0111 | 69% |
| Mn–Se | 2.520 | 1 | 0.0030 | 0.0040 | 0.0064 | 0.0091 | 0.0134 | 0.0177 | 54% |
| Mn–Se | 2.530 | 1 | 0.0025 | 0.0031 | 0.0047 | 0.0065 | 0.0095 | 0.0125 | 70% |
| Mn–Se | 2.530 | 1 | 0.0024 | 0.0028 | 0.0040 | 0.0055 | 0.0079 | 0.0104 | 74% |
| Mn–Se | 2.533 | 1 | 0.0024 | 0.0028 | 0.0040 | 0.0055 | 0.0080 | 0.0105 | 75% |
| Mn–Se | 2.568 | 1 | 0.0030 | 0.0038 | 0.0059 | 0.0084 | 0.0123 | 0.0162 | 60% |
| Mn–Se | 2.610 | 1 | 0.0030 | 0.0037 | 0.0059 | 0.0083 | 0.0121 | 0.0160 | 70% |
| Mn–Se | 2.616 | 1 | 0.0032 | 0.0042 | 0.0067 | 0.0095 | 0.0139 | 0.0184 | 61% |
| Mn–Se | 2.633 | 1 | 0.0030 | 0.0037 | 0.0058 | 0.0082 | 0.0120 | 0.0158 | 59% |
| Mn–Se | 2.657 | 1 | 0.0032 | 0.0040 | 0.0063 | 0.0090 | 0.0131 | 0.0173 | 54% |
| Mn–Se | 2.657 | 1 | 0.0029 | 0.0037 | 0.0058 | 0.0082 | 0.0119 | 0.0157 | 63% |
| Mn–Se | 2.657 | 1 | 0.0034 | 0.0044 | 0.0071 | 0.0101 | 0.0149 | 0.0197 | 75% |
| Mn–Se | 2.662 | 1 | 0.0029 | 0.0036 | 0.0056 | 0.0078 | 0.0114 | 0.0151 | 71% |
| Mn–Se | 2.668 | 1 | 0.0033 | 0.0042 | 0.0067 | 0.0095 | 0.0140 | 0.0184 | 56% |
| Mn–Se | 2.674 | 1 | 0.0038 | 0.0056 | 0.0094 | 0.0136 | 0.0201 | 0.0266 | 54% |
| Mn–Se | 2.678 | 1 | 0.0033 | 0.0044 | 0.0072 | 0.0103 | 0.0150 | 0.0199 | 56% |
| Mn–Se | 2.678 | 1 | 0.0033 | 0.0043 | 0.0068 | 0.0098 | 0.0143 | 0.0189 | 70% |
| Mn–Se | 2.679 | 1 | 0.0029 | 0.0036 | 0.0055 | 0.0078 | 0.0113 | 0.0150 | 69% |
| Mn–Se | 2.681 | 1 | 0.0037 | 0.0050 | 0.0083 | 0.0119 | 0.0175 | 0.0232 | 71% |
| Mn–Se | 2.687 | 1 | 0.0034 | 0.0044 | 0.0070 | 0.0100 | 0.0147 | 0.0194 | 68% |
| Mn–Se | 2.694 | 1 | 0.0034 | 0.0043 | 0.0070 | 0.0100 | 0.0146 | 0.0193 | 67% |
| Mn–Se | 2.695 | 1 | 0.0034 | 0.0045 | 0.0073 | 0.0104 | 0.0153 | 0.0203 | 66% |
| Mn–Se | 2.698 | 1 | 0.0033 | 0.0044 | 0.0071 | 0.0101 | 0.0149 | 0.0197 | 51% |
| Mn–Se | 2.699 | 1 | 0.0032 | 0.0044 | 0.0071 | 0.0101 | 0.0149 | 0.0197 | 60% |
| Mn–Se | 2.704 | 1 | 0.0033 | 0.0045 | 0.0074 | 0.0107 | 0.0156 | 0.0207 | 59% |
| Mn–Se | 2.717 | 1 | 0.0035 | 0.0047 | 0.0077 | 0.0110 | 0.0162 | 0.0215 | 46% |
| Mn–Se | 2.725 | 1 | 0.0033 | 0.0044 | 0.0072 | 0.0103 | 0.0151 | 0.0200 | 55% |
| Mn–Se | 2.742 | 1 | 0.0038 | 0.0054 | 0.0092 | 0.0132 | 0.0195 | 0.0259 | 45% |
| Mn–Se | 2.754 | 1 | 0.0038 | 0.0054 | 0.0090 | 0.0130 | 0.0192 | 0.0255 | 42% |
| Mn–Se | 2.760 | 1 | 0.0037 | 0.0052 | 0.0088 | 0.0126 | 0.0186 | 0.0246 | 40% |
| Mn–Se | 2.876 | 1 | 0.0053 | 0.0098 | 0.0178 | 0.0263 | 0.0390 | 0.0519 | 11% |
| Mn–Se | 2.904 | 1 | 0.0046 | 0.0079 | 0.0141 | 0.0206 | 0.0306 | 0.0406 | 42% |
| Mn–Se | 2.934 | 1 | 0.0047 | 0.0083 | 0.0150 | 0.0219 | 0.0325 | 0.0432 | 37% |
| Mn–Se | 2.981 | 1 | 0.0060 | 0.0120 | 0.0223 | 0.0329 | 0.0490 | 0.0652 | −3% |
| Mn–Se | 3.014 | 1 | 0.0054 | 0.0103 | 0.0189 | 0.0279 | 0.0415 | 0.0551 | 9% |
| Mn–Se | 3.031 | 1 | 0.0053 | 0.0101 | 0.0184 | 0.0270 | 0.0402 | 0.0534 | 8% |
| Mn–Se | 3.049 | 1 | 0.0055 | 0.0104 | 0.0191 | 0.0281 | 0.0418 | 0.0556 | 8% |
| Se–Se | 2.336 | 1 | 0.0016 | 0.0017 | 0.0021 | 0.0028 | 0.0040 | 0.0052 | 89% |
| Se–Se | 2.337 | 1 | 0.0016 | 0.0017 | 0.0022 | 0.0029 | 0.0040 | 0.0052 | 90% |
| Se–Se | 2.344 | 1 | 0.0016 | 0.0017 | 0.0023 | 0.0030 | 0.0042 | 0.0055 | 88% |
| Se–Se | 2.351 | 1 | 0.0017 | 0.0018 | 0.0023 | 0.0031 | 0.0044 | 0.0057 | 88% |
| Se–Se | 2.374 | 1 | 0.0016 | 0.0016 | 0.0021 | 0.0027 | 0.0038 | 0.0049 | 91% |
| Se–Se | 2.411 | 1 | 0.0019 | 0.0021 | 0.0029 | 0.0040 | 0.0057 | 0.0075 | 86% |
| Se–Se | 2.417 | 1 | 0.0019 | 0.0021 | 0.0030 | 0.0041 | 0.0059 | 0.0077 | 86% |

Where a shell is narrow, a measurement sees its thermal σ² and the static variance of its lengths added together. By kind, and split at any gap of over 0.2 Å, these are:

| Pair | Contacts in the primitive cell | Mean length (Å) | Static variance (Å²) | Thermal σ² at 20 K (Å²) | At 300 K | Range of lengths (Å) | Range of σ² at 300 K |
| --- | --- | --- | --- | --- | --- | --- | --- |
| Ti–O | 16 | 1.900 | 0.0026 | 0.0029 | 0.0042 | 1.831 to 1.979 | 0.0032 to 0.0053 |
| Mn–O | 8 | 2.050 | 0.0011 | 0.0032 | 0.0056 | 1.990 to 2.092 | 0.0047 to 0.0063 |
| Se–O | 6 | 3.000 | 0.0025 | 0.0036 | 0.0081 | 2.910 to 3.067 | 0.0071 to 0.0091 |
| Ti–Se | 8 | 2.741 | 0.0045 | 0.0032 | 0.0101 | 2.654 to 2.818 | 0.0068 to 0.0155 |
| Mn–Se | 37 | 2.713 | 0.0201 | 0.0036 | 0.0127 | 2.499 to 3.049 | 0.0055 to 0.0329 |
| Se–Se | 7 | 2.367 | 0.0010 | 0.0017 | 0.0032 | 2.336 to 2.417 | 0.0027 to 0.0041 |

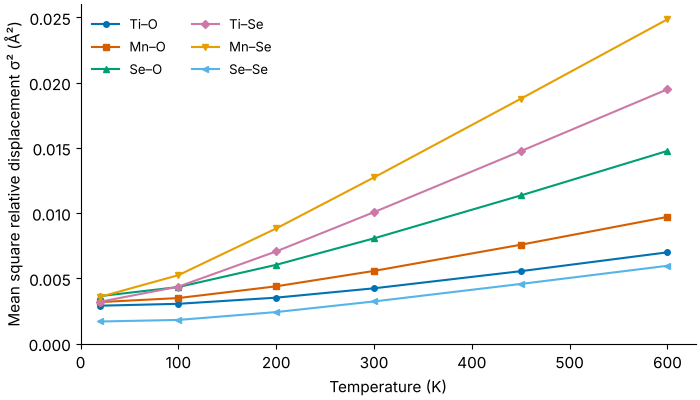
The mean σ² of each kind of near contact in S10. A stiff bond has a small value that rises slowly.

#### Pair distribution

Every pair within 13.5 Å adds a Gaussian of variance σ² at its distance. With ρᵢⱼ(r) the pairs of two elements per Å and per atom, each counted from both of its atoms, ρ the atoms per Å³ and w an element's weight, G(r) = Σ wᵢ·wⱼ·ρᵢⱼ(r)/(⟨w⟩²·r) − 4πr·ρ. Here ρ = 1/19.020. For X-rays w is taken as the atomic number, and for neutrons it is the natural element's scattering length in pymatgen's table. That length is negative for Mn and Ti, whose pairs with the other elements give negative peaks. At 300 K, in 1/Å²:

| r (Å) | X-rays | neutrons |
| --- | --- | --- |
| 1.20 | −0.79 | −0.79 |
| 1.30 | −0.86 | −0.86 |
| 1.40 | −0.92 | −0.92 |
| 1.50 | −0.99 | −0.99 |
| 1.60 | −1.06 | −1.06 |
| 1.70 | −1.10 | −1.25 |
| 1.80 | −0.81 | −3.21 |
| 1.90 | −0.58 | −4.84 |
| 2.00 | −0.74 | −4.38 |
| 2.10 | −1.08 | −2.98 |
| 2.20 | −1.34 | −1.64 |
| 2.30 | −0.27 | 1.62 |
| 2.40 | 0.33 | 2.48 |
| 2.50 | 0.18 | −2.21 |
| 2.60 | 1.30 | −6.22 |
| 2.70 | 1.63 | −6.67 |
| 2.80 | 0.52 | −3.73 |
| 2.90 | −0.26 | −0.55 |
| 3.00 | −0.87 | 1.05 |
| 3.10 | −0.97 | 1.45 |
| 3.20 | −0.87 | 2.28 |
| 3.30 | −0.53 | 3.87 |
| 3.40 | −0.08 | 4.91 |
| 3.50 | 0.46 | 5.44 |
| 3.60 | 0.89 | 5.25 |
| 3.70 | 0.94 | 3.62 |
| 3.80 | 1.04 | 2.50 |
| 3.90 | 1.36 | 2.50 |
| 4.00 | 1.43 | 1.81 |
| 4.10 | 0.95 | 0.56 |
| 4.20 | 0.24 | −0.76 |
| 4.30 | −0.10 | −1.87 |
| 4.40 | −0.03 | −2.67 |
| 4.50 | −0.01 | −3.40 |
| 4.60 | −0.26 | −3.86 |
| 4.70 | −0.45 | −3.70 |
| 4.80 | −0.51 | −3.19 |
| 4.90 | −0.65 | −2.66 |
| 5.00 | −0.87 | −2.28 |
| 5.10 | −0.97 | −1.61 |
| 5.20 | −0.72 | −0.10 |
| 5.30 | −0.30 | 1.77 |
| 5.40 | −0.18 | 2.53 |
| 5.50 | −0.37 | 1.96 |
| 5.60 | −0.56 | 1.34 |
| 5.70 | −0.59 | 0.96 |
| 5.80 | −0.35 | 0.45 |
| 5.90 | −0.02 | −0.27 |
| 6.00 | 0.08 | −0.91 |
| 6.10 | −0.04 | −1.01 |
| 6.20 | 0.05 | −0.71 |
| 6.30 | 0.45 | −0.34 |
| 6.40 | 0.84 | 0.38 |
| 6.50 | 0.87 | 1.58 |
| 6.60 | 0.64 | 2.69 |
| 6.70 | 0.64 | 3.51 |
| 6.80 | 0.95 | 4.09 |
| 6.90 | 1.10 | 3.70 |
| 7.00 | 0.81 | 2.15 |
| 7.10 | 0.39 | 0.63 |
| 7.20 | 0.12 | −0.52 |
| 7.30 | 0.04 | −1.75 |
| 7.40 | −0.01 | −3.02 |
| 7.50 | −0.19 | −3.74 |
| 7.60 | −0.54 | −3.74 |
| 7.70 | −0.87 | −3.35 |
| 7.80 | −0.96 | −2.68 |
| 7.90 | −0.82 | −1.97 |
| 8.00 | −0.65 | −1.32 |

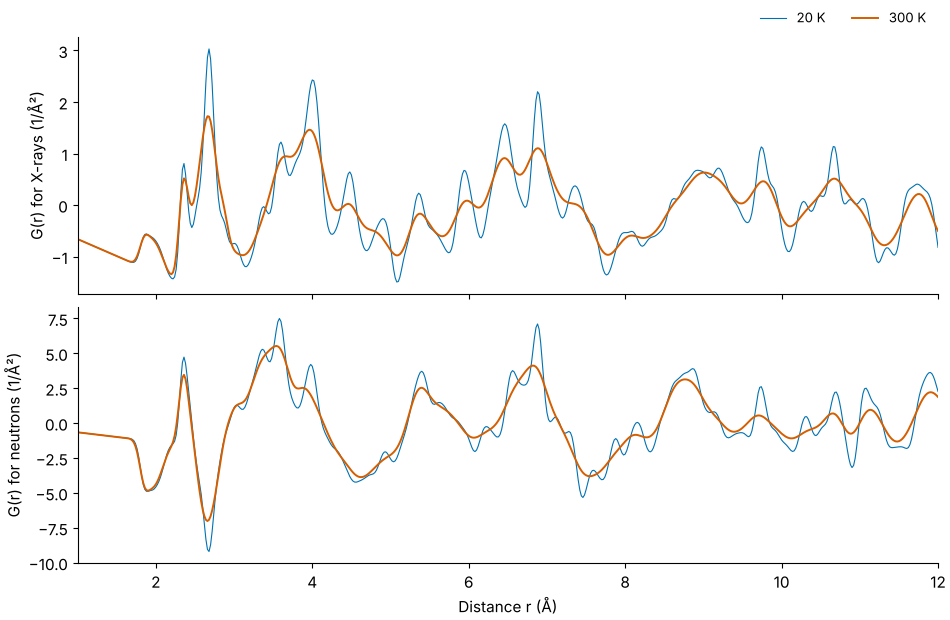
The reduced pair distribution function of S10 at 20 and 300 K, weighted for X-rays and for neutrons. The peaks' widths come from harmonic vibration alone, with no instrument's blur.

#### Kinetic energies and isotopes

An atom's kinetic energy K is half of its share of every mode's energy, and its mean force constant is its mass times its mean square angular frequency. K exceeds the classical 3kT/2 by an amount that, when hot, goes as the force constant over the mass, so among one element's sites the stiffest draws the heavy isotopes most. Modes too soft to count elsewhere are given their classical energy here. For a nominal isotope one unit heavier than the element's mean mass m, whether or not it has one, ln β = (K/kT − 3/2)/(m + 1), to first order in the mass. For the first site below at 300 K that is (53.289/25.852 − 1.5)/(16.00 + 1) = 33.02×10⁻³. Between two phases at equilibrium the difference of their 1000 ln β is the vibrational part of the fractionation, per thousand. In the heaviest elements the nucleus's size matters more.

| Element | Atoms | Nearest neighbour (Å) | K at 20 K (meV) | K at 300 K | K at 600 K | Force constant (N/m) | 1000 ln β at 300 K | At 600 K |
| --- | --- | --- | --- | --- | --- | --- | --- | --- |
| O | 1 | 1.870 | 39.681 | 53.289 | 85.433 | 206 | 33.02 | 8.96 |
| O | 1 | 1.844 | 39.146 | 53.161 | 85.382 | 205 | 32.73 | 8.90 |
| O | 1 | 1.831 | 39.565 | 53.276 | 85.443 | 207 | 32.99 | 8.97 |
| O | 1 | 1.872 | 40.018 | 53.269 | 85.403 | 205 | 32.98 | 8.93 |
| O | 1 | 1.856 | 39.271 | 53.209 | 85.404 | 206 | 32.84 | 8.93 |
| O | 1 | 1.847 | 39.738 | 53.366 | 85.488 | 208 | 33.19 | 9.02 |
| O | 1 | 1.855 | 40.250 | 53.488 | 85.541 | 209 | 33.47 | 9.09 |
| O | 1 | 1.833 | 39.692 | 53.449 | 85.556 | 210 | 33.38 | 9.10 |
| Ti | 1 | 1.831 | 27.604 | 46.770 | 81.802 | 330 | 6.33 | 1.68 |
| Ti | 1 | 1.844 | 26.889 | 46.463 | 81.635 | 317 | 6.08 | 1.61 |
| Ti | 1 | 1.855 | 27.100 | 46.474 | 81.637 | 317 | 6.09 | 1.62 |
| Ti | 1 | 1.833 | 27.895 | 46.951 | 81.907 | 338 | 6.47 | 1.72 |
| Mn | 1 | 2.079 | 13.795 | 40.664 | 78.512 | 84 | 1.30 | 0.33 |
| Mn | 1 | 2.037 | 14.051 | 40.913 | 78.644 | 95 | 1.48 | 0.38 |
| Mn | 1 | 2.024 | 15.678 | 41.285 | 78.832 | 112 | 1.73 | 0.44 |
| Mn | 1 | 2.092 | 13.266 | 40.519 | 78.438 | 77 | 1.20 | 0.30 |
| Mn | 1 | 2.067 | 13.328 | 40.607 | 78.485 | 81 | 1.26 | 0.32 |
| Mn | 1 | 1.990 | 16.658 | 41.626 | 79.010 | 128 | 1.97 | 0.50 |
| Mn | 1 | 2.032 | 13.771 | 40.880 | 78.628 | 94 | 1.45 | 0.37 |
| Mn | 1 | 2.082 | 13.831 | 40.674 | 78.517 | 84 | 1.31 | 0.33 |
| Se | 1 | 2.374 | 12.628 | 40.545 | 78.453 | 113 | 0.85 | 0.22 |
| Se | 1 | 2.337 | 12.354 | 40.470 | 78.414 | 108 | 0.82 | 0.21 |
| Se | 1 | 2.533 | 12.715 | 40.360 | 78.356 | 101 | 0.77 | 0.19 |
| Se | 1 | 2.530 | 12.247 | 40.282 | 78.317 | 96 | 0.73 | 0.18 |
| Se | 1 | 2.336 | 14.456 | 41.017 | 78.693 | 143 | 1.08 | 0.27 |
| Se | 1 | 2.351 | 12.345 | 40.417 | 78.386 | 104 | 0.79 | 0.20 |
| Se | 1 | 2.344 | 13.639 | 40.791 | 78.577 | 128 | 0.97 | 0.25 |
| Se | 1 | 2.568 | 11.234 | 40.041 | 78.194 | 80 | 0.61 | 0.15 |
| Se | 1 | 2.520 | 11.307 | 40.085 | 78.217 | 83 | 0.63 | 0.16 |
| Se | 1 | 2.336 | 12.766 | 40.546 | 78.452 | 113 | 0.86 | 0.22 |
| Se | 1 | 2.499 | 12.222 | 40.250 | 78.300 | 94 | 0.71 | 0.18 |
| Se | 1 | 2.530 | 12.870 | 40.409 | 78.382 | 104 | 0.79 | 0.20 |
| Se | 1 | 2.337 | 13.458 | 40.795 | 78.580 | 129 | 0.98 | 0.25 |
| Se | 1 | 2.344 | 12.543 | 40.460 | 78.408 | 107 | 0.81 | 0.21 |
| Se | 1 | 2.351 | 14.471 | 40.993 | 78.680 | 141 | 1.07 | 0.27 |
| Se | 1 | 2.374 | 12.366 | 40.468 | 78.414 | 108 | 0.82 | 0.21 |

### Limits

As a test, six supercells were drawn from the harmonic phonons' own distribution of displacements, with zero-point motion. This is the rms force that the harmonic constants miss in them, as a share of the whole, at the first of 100, 300 and 600 K where it passes 40%. The test's supercell is smaller than the phonons', and has harmonic constants of its own. A large share need not shift an element's mean frequency much.

| T (K) | All atoms of S10 | O | Ti | Mn | Se |
| --- | --- | --- | --- | --- | --- |
| 600 | 40% | 34% | 36% | 51% | 43% |

The motion is harmonic, so the peaks are symmetric. These values have no error bar of their own. The potential has no spins, so magnetic order, its heat capacity and its coupling to the lattice are left out. In S10 40% of the rms force at 600 K isn't harmonic, so its values at that temperature and above are rough. No separate long-range electric term is added to the phonons, so the splitting of longitudinal from transverse optical modes is missing at Γ and rough near it. A shell ends at the widest gap in its distances that begins within 1.35 times the shortest. For loose contacts a small change of structure can move that end far, so their counts and means can't be compared between polymorphs. The Se–O contacts stop at 3.067 Å, and the next is at 3.184 Å.
